# Simulated properties of PoGeO3, polymorph S8

The nominal charges in PoGeO3 are Po +2, Ge +4 and O -2. A structure search gave the polymorphs and their orderings their names. PET-MAD and PET-OMat are open learned potentials, and are named wherever they're used. These logs supplement a report on the compound, whose other calculations supply the inputs that aren't derived here.

S8, an ordered state, as partly relaxed in r²SCAN+rVV10 with no U, in fractional coordinates:
P1; a 4.561, b 10.996, c 22.435, α 77.8, β 89.9, γ 89.8
Po 0.581 0.324 0.279
Po 0.098 0.338 0.883
Po 0.947 0.833 0.039
Po 0.419 0.594 0.757
Po 0.597 0.071 0.927
Po 0.093 0.958 0.557
Po 0.919 0.439 0.731
Po 0.415 0.212 0.433
Po 0.584 0.690 0.602
Po 0.090 0.584 0.232
Po 0.920 0.065 0.398
Po 0.453 0.829 0.124
Ge 0.012 0.384 0.034
Ge 0.769 0.595 0.932
Ge 0.508 0.291 0.125
Ge 0.271 0.780 0.902
Ge 0.022 0.041 0.699
Ge 0.755 0.234 0.592
Ge 0.522 0.972 0.791
Ge 0.253 0.419 0.565
Ge 0.013 0.690 0.367
Ge 0.942 0.885 0.253
Ge 0.512 0.616 0.459
Ge 0.441 0.069 0.225
O 0.371 0.882 0.947
O 0.841 0.529 0.009
O 0.864 0.505 0.881
O 0.683 0.335 0.187
O 0.340 0.833 0.823
O 0.252 0.405 0.092
O 0.754 0.271 0.067
O 0.891 0.751 0.908
O 0.192 0.327 0.976
O 0.390 0.625 0.928
O 0.686 0.265 0.895
O 0.666 0.532 0.248
O 0.352 0.515 0.612
O 0.837 0.181 0.670
O 0.856 0.135 0.545
O 0.706 0.041 0.843
O 0.333 0.474 0.486
O 0.274 0.081 0.751
O 0.777 0.930 0.740
O 0.872 0.390 0.567
O 0.195 0.970 0.646
O 0.374 0.263 0.589
O 0.679 0.890 0.573
O 0.181 0.132 0.911
O 0.360 0.154 0.279
O 0.849 0.831 0.330
O 0.879 0.776 0.209
O 0.692 0.682 0.513
O 0.343 0.144 0.150
O 0.263 0.727 0.419
O 0.759 0.581 0.405
O 0.822 0.037 0.224
O 0.203 0.626 0.313
O 0.325 0.913 0.247
O 0.170 0.393 0.271
O 0.177 0.761 0.584
Po has 0 to 6 O at 2.01–3.92 Å (uncounted ones from 2.70); Ge has 4 O at 1.72–1.77 Å.
By those neighbours, the Po polyhedra share corners and edges with one another and form isolated groups and chains; the Ge polyhedra share corners with one another and form sheets. All the bonds between cations and anions together form isolated groups and a three-dimensional network.

A calculation below may use another cell or other axes, or relax the structure again.

## Thermal expansion and heat capacity of polymorph S8

The potential here is PET-MAD (pet-mad-s v1.6.0), an open one that learned r²SCAN and covers these elements. It has no spin–orbit coupling, and no bar covers that. Po is given a mass of 208.98, and the heat and damage of radioactive decay are left out.

A harmonic crystal doesn't expand. A real one does because its frequencies change with strain, so that straining it can lower the phonons' free energy at the cost of some elastic energy. Two routes are taken. The first expands to first order about the static structure, which gives every direction. The second finds the least of the free energy over several volumes, which also gives the bulk modulus against temperature, but it keeps the static shape of the cell at each volume. Neither includes the change of frequency that the phonons' own amplitudes bring.

### Polymorph S8

The structure (P1, 60 atoms) was taken from DFT and relaxed again in PET-MAD, since phonons need a structure at rest in the forces that are used. Its volume went from 18.328 to 18.553 Å³ per atom, a change of 1.2%, and the furthest that an atom moved within the cell was 0.311 Å. The conventional cell is then a = 4.526, b = 11.143 and c = 22.576 Å, with α = 77.9°, β = 90.0° and γ = 90.0°.

The force constants come from moving each of the 60 atoms of the primitive cell by ±0.02 Å along three axes, in a supercell of 480 atoms whose shortest repeat is 21.3 Å. On a mesh of 14×6×4 wave vectors, which avoids Γ, the frequencies reach 27.36 THz and average 10.34 THz. The lowest is 0.09 THz, so none is imaginary.

The mesh's modes are spread as follows, per atom of the crystal. Each mode is divided among the elements by their shares of its kinetic energy.

| Frequency (THz) | All | O | Ge | Po |
| --- | --- | --- | --- | --- |
| 0.00 to 0.91 | 0.0988 | 0.0047 | 0.0059 | 0.0881 |
| 0.91 to 1.82 | 0.2891 | 0.0395 | 0.0486 | 0.2010 |
| 1.82 to 2.74 | 0.1192 | 0.0306 | 0.0425 | 0.0461 |
| 2.74 to 3.65 | 0.1774 | 0.0572 | 0.0497 | 0.0705 |
| 3.65 to 4.56 | 0.2889 | 0.1025 | 0.0542 | 0.1323 |
| 4.56 to 5.47 | 0.1812 | 0.1090 | 0.0462 | 0.0261 |
| 5.47 to 6.39 | 0.1217 | 0.0824 | 0.0339 | 0.0055 |
| 6.39 to 7.30 | 0.1645 | 0.1200 | 0.0392 | 0.0054 |
| 7.30 to 8.21 | 0.1388 | 0.1023 | 0.0332 | 0.0033 |
| 8.21 to 9.12 | 0.1203 | 0.0710 | 0.0472 | 0.0021 |
| 9.12 to 10.03 | 0.0976 | 0.0599 | 0.0348 | 0.0029 |
| 10.03 to 10.95 | 0.0508 | 0.0401 | 0.0094 | 0.0012 |
| 10.95 to 11.86 | 0.0587 | 0.0492 | 0.0068 | 0.0028 |
| 11.86 to 12.77 | 0.1000 | 0.0876 | 0.0080 | 0.0044 |
| 12.77 to 13.68 | 0.0881 | 0.0761 | 0.0078 | 0.0042 |
| 13.68 to 14.59 | 0.0048 | 0.0046 | 0.0001 | 0.0001 |
| 14.59 to 15.51 | 0.0231 | 0.0219 | 0.0009 | 0.0003 |
| 15.51 to 16.42 | 0.1079 | 0.0848 | 0.0225 | 0.0007 |
| 16.42 to 17.33 | 0.1213 | 0.0983 | 0.0214 | 0.0016 |
| 17.33 to 18.24 | 0.0812 | 0.0611 | 0.0195 | 0.0005 |
| 18.24 to 19.16 | 0.0665 | 0.0488 | 0.0176 | 0.0001 |
| 21.89 to 22.80 | 0.0909 | 0.0787 | 0.0121 | 0.0001 |
| 22.80 to 23.72 | 0.1050 | 0.0927 | 0.0119 | 0.0004 |
| 23.72 to 24.63 | 0.1042 | 0.0924 | 0.0117 | 0.0001 |
| 24.63 to 25.54 | 0.0130 | 0.0116 | 0.0014 | 0.0000 |
| 25.54 to 26.45 | 0.0851 | 0.0781 | 0.0069 | 0.0001 |
| 26.45 to 27.37 | 0.1019 | 0.0951 | 0.0066 | 0.0001 |

#### Heat capacity and entropy

With x = hν/kT, a mode adds k·x²eˣ/(eˣ − 1)² to the heat capacity, k[x/(eˣ − 1) − ln(1 − e⁻ˣ)] to the entropy, and hν/2 + kT ln(1 − e⁻ˣ) to the free energy. These are averaged over the mesh, and given per atom. The mean square frequency is 171.72 THz², which corresponds to a Debye temperature of (h/k)·√(5⟨ν²⟩/3) = 812 K.

| T (K) | Free energy (meV) | Energy (meV) | Entropy (k) | Cv (k) | Cv (J/(g K)) |
| --- | --- | --- | --- | --- | --- |
| 0 | 64.16 | 64.16 | 0.0000 | 0.0000 | 0.0000 |
| 30 | 63.95 | 64.57 | 0.2409 | 0.3844 | 0.0485 |
| 40 | 63.68 | 64.96 | 0.3717 | 0.5316 | 0.0670 |
| 50 | 63.30 | 65.48 | 0.5057 | 0.6731 | 0.0849 |
| 75 | 61.85 | 67.28 | 0.8399 | 0.9861 | 0.1244 |
| 100 | 59.70 | 69.69 | 1.1596 | 1.2396 | 0.1563 |
| 125 | 56.87 | 72.59 | 1.4593 | 1.4479 | 0.1826 |
| 150 | 53.42 | 75.90 | 1.7393 | 1.6244 | 0.2049 |
| 200 | 44.81 | 83.55 | 2.2477 | 1.9110 | 0.2410 |
| 250 | 34.14 | 92.28 | 2.6989 | 2.1319 | 0.2689 |
| 300 | 21.62 | 101.85 | 3.1033 | 2.3021 | 0.2903 |
| 350 | 7.45 | 112.06 | 3.4684 | 2.4327 | 0.3068 |
| 400 | −8.22 | 122.77 | 3.8001 | 2.5332 | 0.3195 |
| 450 | −25.26 | 133.86 | 4.1032 | 2.6112 | 0.3293 |
| 500 | −43.54 | 145.25 | 4.3816 | 2.6724 | 0.3371 |
| 600 | −83.49 | 168.68 | 4.8771 | 2.7599 | 0.3481 |
| 700 | −127.41 | 192.73 | 5.3072 | 2.8174 | 0.3554 |
| 800 | −174.81 | 217.19 | 5.6861 | 2.8570 | 0.3603 |
| 900 | −225.29 | 241.93 | 6.0244 | 2.8852 | 0.3639 |
| 1000 | −278.54 | 266.89 | 6.3295 | 2.9059 | 0.3665 |

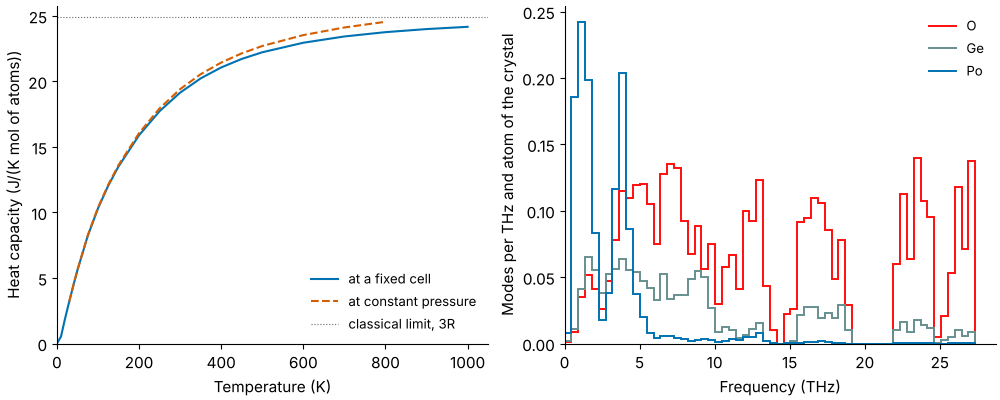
The lattice's heat capacity in S8 (left), and the density of the phonons from which it comes, divided among the elements by their shares of each mode's kinetic energy (right). The curve at constant pressure ends before the strain from warming passes 1.7% in the mean or 3% in one direction.

#### Stiffness

The cell was strained by ±0.6% in each of the six Voigt directions, with shears as engineering strains, and its atoms were relaxed each time. x, y and z are the Cartesian axes in which the conventional cell's unit vectors are a = (1.000, −0.001, 0.000), b = (−0.001, −1.000, 0.001), c = (−0.001, −0.210, −0.978). Stresses are in GPa, and positive in tension.

| Strain | xx | yy | zz | yz | xz | xy | Energy (meV/atom) | Largest shift (Å) |
| --- | --- | --- | --- | --- | --- | --- | --- | --- |
| +xx | 0.223 | 0.056 | 0.101 | −0.015 | −0.002 | 0.001 | 0.078 | 0.027 |
| −xx | −0.234 | −0.064 | −0.104 | 0.017 | 0.001 | −0.002 | 0.080 | 0.029 |
| +yy | 0.058 | 0.348 | 0.078 | −0.008 | −0.014 | 0.004 | 0.119 | 0.063 |
| −yy | −0.065 | −0.381 | −0.082 | 0.015 | 0.002 | −0.002 | 0.131 | 0.037 |
| +zz | 0.099 | 0.074 | 0.338 | −0.050 | 0.000 | 0.002 | 0.118 | 0.030 |
| −zz | −0.105 | −0.083 | −0.340 | 0.049 | −0.001 | −0.003 | 0.118 | 0.036 |
| +yz | −0.016 | −0.011 | −0.048 | 0.090 | 0.001 | 0.003 | 0.032 | 0.018 |
| −yz | 0.015 | 0.005 | 0.052 | −0.088 | −0.005 | −0.004 | 0.031 | 0.027 |
| +xz | −0.003 | −0.023 | 0.000 | 0.003 | 0.119 | −0.020 | 0.043 | 0.043 |
| −xz | 0.000 | 0.004 | 0.000 | −0.001 | −0.130 | 0.019 | 0.045 | 0.024 |
| +xy | 0.000 | 0.000 | 0.002 | 0.002 | −0.019 | 0.172 | 0.060 | 0.015 |
| −xy | −0.003 | −0.007 | −0.003 | −0.002 | 0.017 | −0.171 | 0.060 | 0.022 |

Each column of the stiffness is the difference between two such stresses over 0.012. So C₁₁ = (0.223 − (−0.234))/0.012 = 38.1 GPa. Making the matrix symmetric and giving it the relaxed structure's symmetry changes no entry by more than 0.5 GPa.

| C (GPa) | xx | yy | zz | yz | xz | xy |
| --- | --- | --- | --- | --- | --- | --- |
| xx | 38.1 | 10.1 | 17.1 | −2.6 | −0.2 | 0.2 |
| yy | 10.1 | 60.8 | 13.2 | −1.6 | −1.8 | 0.6 |
| zz | 17.1 | 13.2 | 56.5 | −8.2 | 0.0 | 0.4 |
| yz | −2.6 | −1.6 | −8.2 | 14.8 | 0.4 | 0.5 |
| xz | −0.2 | −1.8 | 0.0 | 0.4 | 20.7 | −3.1 |
| xy | 0.2 | 0.6 | 0.4 | 0.5 | −3.1 | 28.5 |

Its least eigenvalue is 13.1 GPa, so it resists every strain. Its inverse is the compliance S, and one over the sum of S's upper left nine entries is the static bulk modulus under even pressure, 24.3 GPa.

#### Grüneisen parameters

The force constants were calculated again in each of the twelve strained cells. A mode with eigenvector e and angular frequency ω then has γᵢ = −⟨e|∂D/∂εᵢ|e⟩/(2ω²) = −∂ln ω/∂εᵢ, where D is the dynamical matrix, and its volume parameter is the mean of γ along x, y and z. The optical modes at Γ are these. Modes within 0.005 THz share their mean. No separate long-range electric term is added to the phonons, so the splitting of longitudinal from transverse optical modes is missing at Γ and rough near it.

| Mode | THz | Mostly | γ xx | γ yy | γ zz | γ volume |
| --- | --- | --- | --- | --- | --- | --- |
| 4 | 0.43 | Po 84% | −0.42 | 4.89 | −6.84 | −0.79 |
| 5 | 0.51 | Po 82% | 7.18 | 7.52 | 8.74 | 7.81 |
| 6 | 0.63 | Po 70% | 1.44 | 0.49 | −8.54 | −2.20 |
| 7 | 0.64 | Po 85% | 4.19 | −1.10 | 1.43 | 1.51 |
| 8 | 0.68 | Po 96% | 3.98 | 3.72 | 3.96 | 3.89 |
| 9 | 0.76 | Po 88% | 4.36 | 4.05 | 7.15 | 5.19 |
| 10 | 0.85 | Po 85% | 3.37 | 5.21 | 5.06 | 4.55 |
| 11 | 0.86 | Po 80% | 1.66 | 3.39 | 5.73 | 3.59 |
| 12 | 0.93 | Po 73% | 1.04 | 1.54 | 2.08 | 1.55 |
| 13 | 0.98 | Po 90% | 0.31 | 3.26 | 2.76 | 2.11 |
| 14 | 1.00 | Po 78% | 1.58 | 0.95 | 2.65 | 1.72 |
| 15 | 1.06 | Po 88% | 2.06 | 7.04 | 5.22 | 4.77 |
| 16 | 1.10 | Po 83% | 0.49 | 0.75 | 0.75 | 0.67 |
| 17 | 1.16 | Po 74% | 1.78 | 2.33 | 3.51 | 2.54 |
| 18 | 1.24 | Po 76% | 2.04 | −0.67 | 3.41 | 1.59 |
| 19 | 1.28 | Po 62% | 1.62 | 0.91 | 1.28 | 1.27 |
| 20 | 1.30 | Po 85% | 1.35 | 2.57 | 0.60 | 1.51 |
| 21 | 1.45 | Ge 40% | 2.36 | 0.07 | 1.23 | 1.22 |
| 22 | 1.47 | Po 46% | 2.61 | −1.57 | 0.96 | 0.67 |
| 23 | 1.54 | Po 56% | 1.54 | 0.00 | 2.71 | 1.42 |
| 24 | 1.56 | Po 53% | 2.67 | −0.28 | 1.27 | 1.22 |
| 25 | 1.76 | Po 76% | 1.93 | 0.13 | 1.93 | 1.33 |
| 26 | 1.80 | Po 38% | 1.75 | 0.73 | 0.25 | 0.91 |
| 27 | 1.90 | Ge 50% | 1.38 | 0.16 | 0.16 | 0.57 |
| 28 | 2.09 | Ge 39% | 1.65 | 0.43 | 0.18 | 0.75 |
| 29 | 2.16 | Ge 55% | 2.52 | 0.40 | 0.57 | 1.16 |
| 30 | 2.25 | Ge 41% | 0.69 | 1.10 | −0.40 | 0.46 |
| 31 | 2.53 | Ge 45% | 0.46 | 0.64 | −0.17 | 0.31 |
| 32 | 2.70 | Ge 56% | 1.63 | 0.55 | 0.93 | 1.04 |
| 33 | 2.88 | Ge 42% | 2.14 | 1.19 | 0.85 | 1.39 |
| 34 | 3.10 | Po 78% | −0.55 | 0.25 | 0.05 | −0.08 |
| 35 | 3.13 | Po 80% | −0.68 | 0.34 | 0.00 | −0.11 |
| 36 | 3.17 | Po 86% | −0.97 | 0.15 | −0.13 | −0.32 |
| 37 | 3.32 | O 47% | 1.69 | 0.22 | 0.36 | 0.76 |
| 38 | 3.35 | Po 93% | 1.84 | −0.98 | 0.34 | 0.40 |
| 39 | 3.40 | O 40% | 1.29 | 0.00 | 0.35 | 0.55 |
| 40 | 3.41 | Po 85% | 1.66 | −1.19 | 0.52 | 0.33 |
| 41 | 3.48 | O 47% | 1.83 | 0.36 | 0.98 | 1.06 |
| 42 | 3.70 | Po 84% | 2.13 | 0.59 | 1.51 | 1.41 |
| 43 | 3.86 | O 37% | 0.67 | 1.24 | 0.23 | 0.71 |
| 44 | 3.93 | Po 38% | 0.89 | 0.18 | 0.68 | 0.58 |
| 45 | 3.96 | Po 39% | 0.55 | 0.36 | 0.43 | 0.45 |
| 46 | 4.00 | O 68% | 0.91 | −1.01 | 0.37 | 0.09 |
| 47 | 4.04 | Po 54% | 0.99 | 0.57 | 0.24 | 0.60 |
| 48 | 4.05 | Po 48% | 0.70 | 0.69 | 0.05 | 0.48 |
| 49 | 4.07 | Po 49% | 0.90 | 0.63 | 0.26 | 0.60 |
| 50 | 4.09 | Po 58% | 0.81 | 0.38 | 0.19 | 0.46 |
| 51 | 4.14 | Po 71% | 1.05 | 0.24 | 0.42 | 0.57 |
| 52 | 4.18 | Po 72% | 1.13 | 0.06 | 0.53 | 0.57 |
| 53 | 4.25 | Po 42% | 1.05 | 0.52 | 0.57 | 0.71 |
| 54 | 4.32 | O 48% | 0.88 | 0.55 | 0.62 | 0.68 |
| 55 | 4.34 | O 49% | 0.69 | 0.28 | 0.48 | 0.48 |
| 56 | 4.35 | O 45% | 0.53 | 0.24 | 0.37 | 0.38 |
| 57 | 4.38 | O 38% | 0.53 | 0.23 | 0.61 | 0.46 |
| 58 | 4.57 | O 69% | 1.02 | 0.42 | 0.53 | 0.66 |
| 59 | 4.58 | O 70% | 1.33 | 1.13 | 0.86 | 1.11 |
| 60 | 4.59 | O 39% | 0.95 | 0.82 | 0.63 | 0.80 |
| 61 | 4.67 | O 75% | 1.28 | 0.99 | 0.72 | 0.99 |
| 62 | 4.80 | O 78% | 1.28 | 0.98 | 0.27 | 0.84 |
| 63 | 4.91 | O 74% | 0.50 | 0.71 | 0.06 | 0.42 |
| 64 | 5.13 | O 69% | 1.33 | 0.53 | 0.59 | 0.82 |
| 65 | 5.19 | O 64% | 0.62 | 0.39 | 0.52 | 0.51 |
| 66 | 5.29 | O 71% | 0.08 | 0.33 | −0.06 | 0.11 |
| 67 | 5.37 | O 64% | 0.74 | 0.47 | 0.44 | 0.55 |
| 68 | 5.40 | O 67% | 0.56 | 0.52 | 0.13 | 0.40 |
| 69 | 5.42 | O 64% | 0.21 | 0.30 | −0.14 | 0.12 |
| 70 | 5.58 | O 79% | −0.56 | −0.01 | −0.18 | −0.25 |
| 71 | 5.67 | O 76% | −0.67 | 0.07 | −0.41 | −0.34 |
| 72 | 5.79 | O 77% | 0.08 | 0.32 | 0.57 | 0.32 |
| 73 | 6.07 | O 81% | 0.93 | 0.48 | 0.75 | 0.72 |
| 74 | 6.12 | O 79% | 1.16 | 0.56 | 0.51 | 0.74 |
| 75 | 6.14 | O 65% | 0.49 | 0.19 | 0.51 | 0.40 |
| 76 | 6.38 | O 75% | 0.23 | 0.74 | 1.01 | 0.66 |
| 77 | 6.47 | O 60% | 0.12 | 0.13 | 0.38 | 0.21 |
| 78 | 6.51 | O 60% | 0.10 | −0.04 | 0.06 | 0.04 |
| 79 | 6.56 | O 62% | 0.35 | −0.01 | 0.04 | 0.13 |
| 80 | 6.65 | O 55% | −0.08 | 0.30 | 0.37 | 0.20 |
| 81 | 6.74 | O 61% | −0.47 | 0.06 | −0.08 | −0.16 |
| 82 | 6.78 | O 85% | −0.33 | 0.82 | 0.42 | 0.30 |
| 83 | 6.79 | O 79% | 0.01 | 0.78 | 0.29 | 0.36 |
| 84 | 6.81 | O 83% | −0.22 | 0.76 | 0.49 | 0.34 |
| 85 | 6.91 | O 70% | 0.50 | 0.62 | 0.17 | 0.43 |
| 86 | 7.11 | O 69% | 0.45 | 0.37 | 0.17 | 0.33 |
| 87 | 7.29 | O 73% | 0.46 | 0.50 | 0.11 | 0.36 |
| 88 | 7.38 | O 87% | 0.76 | 0.70 | 0.26 | 0.57 |
| 89 | 7.43 | O 65% | 0.31 | 0.06 | 0.11 | 0.16 |
| 90 | 7.47 | O 64% | 0.30 | 0.10 | 0.09 | 0.17 |
| 91 | 7.61 | O 77% | 0.31 | 0.67 | 0.18 | 0.39 |
| 92 | 7.90 | O 67% | 0.10 | 0.20 | 0.13 | 0.14 |
| 93 | 7.91 | O 85% | 0.31 | 0.48 | 0.22 | 0.34 |
| 94 | 8.06 | O 72% | 0.09 | 0.53 | 0.48 | 0.37 |
| 95 | 8.15 | O 76% | 0.23 | 0.48 | 0.20 | 0.30 |
| 96 | 8.43 | O 61% | 0.18 | 0.20 | 0.12 | 0.17 |
| 97 | 8.45 | Ge 49% | 0.22 | 0.08 | 0.02 | 0.11 |
| 98 | 8.50 | O 58% | 0.22 | 0.03 | 0.16 | 0.14 |
| 99 | 8.55 | O 52% | 0.39 | −0.14 | −0.08 | 0.06 |
| 100 | 8.87 | O 53% | 0.33 | 0.34 | −0.05 | 0.21 |
| 101 | 8.92 | Ge 54% | 0.25 | 0.21 | −0.13 | 0.11 |
| 102 | 9.04 | O 60% | 0.07 | 0.48 | −0.06 | 0.16 |
| 103 | 9.29 | Ge 57% | 0.26 | 0.38 | −0.21 | 0.14 |
| 104 | 9.40 | Ge 60% | −0.01 | 0.39 | −0.12 | 0.09 |
| 105 | 9.56 | Ge 59% | 0.27 | 0.28 | −0.14 | 0.13 |
| 106 | 9.63 | O 73% | 0.31 | 0.52 | −0.34 | 0.17 |
| 107 | 9.80 | O 77% | 0.19 | 0.10 | −0.30 | −0.01 |
| 108 | 10.00 | O 75% | 0.24 | 0.46 | −0.37 | 0.11 |
| 109 | 10.71 | O 82% | −0.27 | 0.60 | −0.32 | 0.00 |
| 110 | 10.88 | O 83% | −0.21 | 0.50 | −0.37 | −0.03 |
| 111 | 10.94 | O 84% | −0.01 | 0.78 | −0.53 | 0.08 |
| 112 | 11.05 | O 85% | −0.76 | 0.75 | −0.47 | −0.16 |
| 113 | 11.13 | O 86% | −0.86 | 0.68 | −0.40 | −0.19 |
| 114 | 11.38 | O 85% | −0.21 | 0.63 | −0.19 | 0.08 |
| 115 | 11.44 | O 83% | −0.09 | 0.84 | −0.34 | 0.14 |
| 116 | 11.52 | O 83% | −0.31 | 1.09 | −0.21 | 0.19 |
| 117 | 12.02 | O 82% | 0.15 | 1.28 | −0.30 | 0.38 |
| 118 | 12.26 | O 85% | −0.14 | −0.34 | 0.31 | −0.06 |
| 119 | 12.52 | O 84% | −0.06 | −0.28 | 0.37 | 0.01 |
| 120 | 12.55 | O 83% | −0.22 | −0.35 | 0.18 | −0.13 |
| 121 | 12.59 | O 78% | −0.09 | −0.38 | 0.65 | 0.06 |
| 122 | 12.90 | O 77% | −0.18 | −0.08 | 0.44 | 0.06 |
| 123 | 12.92 | O 77% | −0.22 | −0.11 | 0.25 | −0.03 |
| 124 | 13.57 | O 95% | 1.15 | 1.04 | 0.06 | 0.75 |
| 125 | 13.65 | O 95% | 1.40 | 1.19 | 0.12 | 0.90 |
| 126 | 13.75 | O 97% | 1.23 | 1.06 | −0.02 | 0.76 |
| 127 | 14.83 | O 99% | 0.20 | 1.76 | −0.28 | 0.56 |
| 128 | 14.85 | O 99% | 0.16 | 1.60 | −0.40 | 0.45 |
| 129 | 14.92 | O 99% | 0.15 | 1.59 | −0.67 | 0.36 |
| 130 | 15.38 | O 80% | 0.50 | 0.59 | 0.68 | 0.59 |
| 131 | 15.50 | O 82% | 0.40 | 0.83 | 0.33 | 0.52 |
| 132 | 15.55 | O 81% | 0.49 | 0.72 | 0.49 | 0.57 |
| 133 | 15.72 | O 81% | 0.87 | 0.02 | 0.87 | 0.59 |
| 134 | 15.91 | O 82% | 0.83 | 0.13 | 0.79 | 0.58 |
| 135 | 15.97 | O 81% | 0.85 | 0.37 | 0.71 | 0.64 |
| 136 | 16.19 | O 70% | 0.48 | 0.33 | 0.74 | 0.52 |
| 137 | 16.47 | O 73% | 0.38 | 0.33 | 0.51 | 0.41 |
| 138 | 16.48 | O 95% | −0.31 | 0.75 | −0.70 | −0.09 |
| 139 | 16.56 | O 89% | −0.13 | 0.67 | −0.27 | 0.09 |
| 140 | 16.61 | O 67% | 0.48 | 0.45 | 0.63 | 0.52 |
| 141 | 16.78 | O 75% | 0.34 | 0.46 | 0.27 | 0.36 |
| 142 | 16.87 | O 84% | 0.09 | 0.58 | −0.01 | 0.22 |
| 143 | 17.48 | O 71% | 0.36 | 0.26 | 0.92 | 0.51 |
| 144 | 17.59 | O 70% | 0.33 | 0.34 | 0.73 | 0.47 |
| 145 | 18.30 | O 72% | 0.56 | 0.30 | 0.55 | 0.47 |
| 146 | 18.40 | O 69% | 0.56 | 0.12 | 0.70 | 0.46 |
| 147 | 18.44 | O 68% | 0.56 | 0.07 | 0.77 | 0.47 |
| 148 | 18.63 | O 76% | 0.79 | 0.46 | 0.29 | 0.51 |
| 149 | 18.73 | O 78% | 0.81 | 0.58 | 0.17 | 0.52 |
| 150 | 18.88 | O 77% | 0.83 | 0.48 | 0.26 | 0.52 |
| 151 | 22.07 | O 86% | 0.24 | 0.60 | 0.20 | 0.35 |
| 152 | 22.31 | O 88% | 0.25 | 0.65 | 0.17 | 0.36 |
| 153 | 22.50 | O 88% | 0.20 | 0.51 | 0.33 | 0.34 |
| 154 | 22.61 | O 88% | 0.21 | 0.96 | −0.01 | 0.39 |
| 155 | 22.78 | O 88% | 0.14 | 0.36 | 0.33 | 0.28 |
| 156 | 22.99 | O 88% | 0.13 | 0.57 | 0.21 | 0.31 |
| 157 | 23.17 | O 89% | 0.12 | 0.37 | 0.13 | 0.21 |
| 158 | 23.27 | O 91% | −0.47 | 0.07 | 0.02 | −0.12 |
| 159 | 23.34 | O 91% | −0.38 | 0.08 | 0.01 | −0.10 |
| 160 | 23.39 | O 89% | 0.02 | 0.06 | 0.21 | 0.10 |
| 161 | 23.56 | O 88% | 0.06 | 0.31 | 0.15 | 0.17 |
| 162 | 23.77 | O 90% | −0.37 | 0.15 | 0.22 | 0.00 |
| 163 | 23.90 | O 87% | 0.10 | 0.30 | 0.00 | 0.13 |
| 164 | 23.99 | O 88% | −0.07 | 0.12 | 0.18 | 0.08 |
| 165 | 24.35 | O 89% | −0.07 | −0.19 | 0.23 | −0.01 |
| 166 | 24.42 | O 89% | −0.22 | −0.23 | 0.29 | −0.05 |
| 167 | 24.53 | O 89% | −0.25 | −0.20 | 0.34 | −0.04 |
| 168 | 24.59 | O 89% | −0.28 | −0.23 | 0.35 | −0.05 |
| 169 | 24.92 | O 88% | 0.10 | 0.07 | 0.11 | 0.09 |
| 170 | 25.41 | O 88% | 0.07 | −0.09 | 0.10 | 0.03 |
| 171 | 25.86 | O 89% | 0.04 | −0.07 | 0.11 | 0.02 |
| 172 | 26.16 | O 92% | −0.15 | −0.12 | −0.02 | −0.10 |
| 173 | 26.24 | O 94% | −0.40 | −0.13 | 0.10 | −0.14 |
| 174 | 26.46 | O 92% | −0.20 | −0.15 | 0.05 | −0.10 |
| 175 | 26.77 | O 92% | −0.14 | −0.23 | 0.07 | −0.10 |
| 176 | 26.82 | O 91% | −0.14 | −0.18 | 0.09 | −0.08 |
| 177 | 27.06 | O 94% | −0.11 | −0.26 | 0.25 | −0.04 |
| 178 | 27.14 | O 94% | −0.09 | −0.21 | 0.16 | −0.05 |
| 179 | 27.21 | O 93% | 0.00 | −0.15 | 0.27 | 0.04 |
| 180 | 27.27 | O 94% | −0.10 | −0.34 | 0.18 | −0.09 |

Over the whole mesh, with the branches numbered by frequency at each wave vector:

| Branch | Range (THz) | Mean γ | Its standard deviation | Heat capacity at 300 K (k) | Mostly |
| --- | --- | --- | --- | --- | --- |
| 1 | 0.09 to 0.76 | 3.49 | 1.98 | 0.993 | Po 90% |
| 2 | 0.21 to 0.79 | 2.60 | 1.37 | 0.999 | Po 92% |
| 3 | 0.32 to 0.82 | 4.04 | 1.47 | 0.999 | Po 92% |
| 4 | 0.47 to 0.90 | 3.45 | 1.28 | 0.999 | Po 91% |
| 5 | 0.53 to 1.14 | 1.88 | 1.38 | 0.998 | Po 77% |
| 6 | 0.59 to 1.17 | 1.85 | 1.38 | 0.998 | Po 76% |
| 7 | 0.64 to 1.28 | 1.96 | 0.94 | 0.998 | Po 80% |
| 8 | 0.70 to 1.33 | 1.75 | 0.74 | 0.998 | Po 82% |
| 9 | 0.75 to 1.35 | 1.84 | 0.84 | 0.997 | Po 81% |
| 10 | 0.79 to 1.37 | 1.92 | 0.85 | 0.997 | Po 82% |
| 11 | 0.84 to 1.42 | 1.82 | 0.77 | 0.997 | Po 81% |
| 12 | 0.91 to 1.44 | 1.76 | 0.56 | 0.997 | Po 81% |
| 13 | 0.95 to 1.46 | 1.60 | 0.56 | 0.997 | Po 78% |
| 14 | 1.00 to 1.50 | 1.62 | 0.58 | 0.996 | Po 72% |
| 15 | 1.05 to 1.60 | 1.48 | 0.74 | 0.996 | Po 70% |
| 16 | 1.08 to 1.63 | 1.36 | 0.63 | 0.996 | Po 67% |
| 17 | 1.14 to 1.72 | 1.07 | 0.43 | 0.996 | Po 65% |
| 18 | 1.18 to 1.79 | 1.06 | 0.46 | 0.995 | Po 65% |
| 19 | 1.28 to 1.82 | 1.18 | 0.32 | 0.995 | Po 65% |
| 20 | 1.32 to 1.85 | 1.15 | 0.28 | 0.995 | Po 65% |
| 21 | 1.43 to 1.89 | 1.13 | 0.32 | 0.994 | Po 62% |
| 22 | 1.48 to 1.92 | 1.08 | 0.27 | 0.994 | Po 60% |
| 23 | 1.53 to 1.98 | 0.96 | 0.32 | 0.993 | Po 56% |
| 24 | 1.56 to 2.03 | 1.00 | 0.27 | 0.993 | Po 53% |
| 25 | 1.67 to 2.10 | 1.00 | 0.32 | 0.992 | Po 55% |
| 26 | 1.76 to 2.19 | 0.80 | 0.30 | 0.992 | Po 47% |
| 27 | 1.84 to 2.30 | 0.65 | 0.27 | 0.991 | Po 41% |
| 28 | 1.96 to 2.39 | 0.52 | 0.25 | 0.990 | Ge 39% |
| 29 | 2.15 to 2.77 | 0.48 | 0.25 | 0.988 | Ge 47% |
| 30 | 2.22 to 2.87 | 0.34 | 0.20 | 0.987 | Ge 47% |
| 31 | 2.36 to 3.17 | 0.32 | 0.23 | 0.984 | Ge 47% |
| 32 | 2.66 to 3.24 | 0.64 | 0.28 | 0.982 | Ge 47% |
| 33 | 2.76 to 3.30 | 0.64 | 0.22 | 0.981 | Ge 41% |
| 34 | 3.00 to 3.34 | 0.51 | 0.28 | 0.979 | O 36% |
| 35 | 3.12 to 3.38 | 0.41 | 0.24 | 0.978 | Po 43% |
| 36 | 3.14 to 3.41 | 0.46 | 0.23 | 0.977 | Po 43% |
| 37 | 3.17 to 3.46 | 0.53 | 0.17 | 0.977 | Po 38% |
| 38 | 3.24 to 3.50 | 0.57 | 0.15 | 0.976 | Po 45% |
| 39 | 3.37 to 3.59 | 0.59 | 0.16 | 0.975 | Po 48% |
| 40 | 3.42 to 3.65 | 0.53 | 0.17 | 0.974 | Po 59% |
| 41 | 3.46 to 3.69 | 0.57 | 0.25 | 0.973 | Po 65% |
| 42 | 3.58 to 3.71 | 0.63 | 0.29 | 0.972 | Po 64% |
| 43 | 3.62 to 3.85 | 0.65 | 0.21 | 0.971 | Po 61% |
| 44 | 3.67 to 3.89 | 0.71 | 0.19 | 0.970 | Po 61% |
| 45 | 3.74 to 3.97 | 0.61 | 0.18 | 0.970 | Po 55% |
| 46 | 3.76 to 3.99 | 0.59 | 0.19 | 0.969 | Po 48% |
| 47 | 3.79 to 4.02 | 0.52 | 0.14 | 0.968 | Po 44% |
| 48 | 3.83 to 4.08 | 0.54 | 0.21 | 0.968 | Po 45% |
| 49 | 3.87 to 4.10 | 0.58 | 0.16 | 0.967 | Po 57% |
| 50 | 3.91 to 4.12 | 0.61 | 0.12 | 0.966 | Po 55% |
| 51 | 3.93 to 4.16 | 0.66 | 0.14 | 0.966 | Po 60% |
| 52 | 4.01 to 4.21 | 0.63 | 0.14 | 0.965 | Po 51% |
| 53 | 4.05 to 4.26 | 0.65 | 0.15 | 0.964 | Po 41% |
| 54 | 4.10 to 4.32 | 0.64 | 0.09 | 0.963 | O 46% |
| 55 | 4.18 to 4.39 | 0.51 | 0.09 | 0.962 | O 45% |
| 56 | 4.24 to 4.43 | 0.50 | 0.09 | 0.961 | O 47% |
| 57 | 4.32 to 4.48 | 0.51 | 0.08 | 0.960 | O 46% |
| 58 | 4.40 to 4.64 | 0.55 | 0.14 | 0.958 | O 53% |
| 59 | 4.44 to 4.70 | 0.59 | 0.17 | 0.957 | O 53% |
| 60 | 4.51 to 4.74 | 0.59 | 0.15 | 0.956 | O 55% |
| 61 | 4.61 to 4.88 | 0.61 | 0.20 | 0.954 | O 58% |
| 62 | 4.65 to 4.99 | 0.57 | 0.15 | 0.952 | O 60% |
| 63 | 4.73 to 5.08 | 0.57 | 0.12 | 0.951 | O 61% |
| 64 | 4.87 to 5.19 | 0.48 | 0.14 | 0.949 | O 59% |
| 65 | 4.92 to 5.27 | 0.45 | 0.10 | 0.947 | O 60% |
| 66 | 4.95 to 5.35 | 0.38 | 0.09 | 0.946 | O 59% |
| 67 | 5.07 to 5.45 | 0.33 | 0.11 | 0.944 | O 64% |
| 68 | 5.13 to 5.54 | 0.28 | 0.12 | 0.942 | O 65% |
| 69 | 5.21 to 5.58 | 0.25 | 0.13 | 0.941 | O 67% |
| 70 | 5.26 to 5.63 | −0.02 | 0.19 | 0.938 | O 68% |
| 71 | 5.35 to 5.70 | 0.10 | 0.14 | 0.936 | O 67% |
| 72 | 5.48 to 5.85 | 0.13 | 0.15 | 0.933 | O 67% |
| 73 | 5.70 to 6.05 | 0.26 | 0.18 | 0.930 | O 70% |
| 74 | 5.78 to 6.10 | 0.30 | 0.18 | 0.928 | O 70% |
| 75 | 5.86 to 6.25 | 0.32 | 0.20 | 0.926 | O 69% |
| 76 | 5.93 to 6.43 | 0.25 | 0.16 | 0.921 | O 66% |
| 77 | 6.04 to 6.54 | 0.19 | 0.13 | 0.918 | O 63% |
| 78 | 6.11 to 6.64 | 0.15 | 0.08 | 0.915 | O 62% |
| 79 | 6.50 to 6.72 | 0.16 | 0.07 | 0.911 | O 68% |
| 80 | 6.63 to 6.80 | 0.18 | 0.08 | 0.909 | O 70% |
| 81 | 6.69 to 6.87 | 0.20 | 0.09 | 0.908 | O 71% |
| 82 | 6.75 to 6.92 | 0.24 | 0.08 | 0.906 | O 74% |
| 83 | 6.80 to 6.99 | 0.26 | 0.09 | 0.904 | O 75% |
| 84 | 6.82 to 7.18 | 0.28 | 0.08 | 0.901 | O 79% |
| 85 | 6.92 to 7.29 | 0.32 | 0.10 | 0.899 | O 80% |
| 86 | 7.06 to 7.41 | 0.37 | 0.11 | 0.896 | O 79% |
| 87 | 7.20 to 7.47 | 0.38 | 0.11 | 0.894 | O 79% |
| 88 | 7.29 to 7.51 | 0.41 | 0.10 | 0.891 | O 80% |
| 89 | 7.38 to 7.62 | 0.37 | 0.08 | 0.888 | O 75% |
| 90 | 7.47 to 7.66 | 0.35 | 0.07 | 0.886 | O 75% |
| 91 | 7.58 to 7.76 | 0.34 | 0.06 | 0.883 | O 73% |
| 92 | 7.70 to 7.89 | 0.29 | 0.06 | 0.880 | O 72% |
| 93 | 7.80 to 7.96 | 0.27 | 0.06 | 0.878 | O 71% |
| 94 | 7.92 to 8.09 | 0.28 | 0.04 | 0.874 | O 69% |
| 95 | 8.07 to 8.28 | 0.27 | 0.05 | 0.870 | O 68% |
| 96 | 8.30 to 8.52 | 0.19 | 0.11 | 0.861 | O 57% |
| 97 | 8.46 to 8.62 | 0.21 | 0.08 | 0.858 | O 56% |
| 98 | 8.51 to 8.69 | 0.18 | 0.07 | 0.855 | O 57% |
| 99 | 8.58 to 8.79 | 0.20 | 0.09 | 0.853 | O 61% |
| 100 | 8.76 to 8.90 | 0.19 | 0.07 | 0.849 | O 59% |
| 101 | 8.85 to 8.99 | 0.15 | 0.08 | 0.846 | O 61% |
| 102 | 8.93 to 9.07 | 0.13 | 0.03 | 0.844 | O 61% |
| 103 | 9.21 to 9.47 | 0.12 | 0.05 | 0.833 | O 54% |
| 104 | 9.38 to 9.49 | 0.07 | 0.04 | 0.830 | O 49% |
| 105 | 9.51 to 9.56 | 0.10 | 0.02 | 0.827 | O 50% |
| 106 | 9.59 to 9.67 | 0.13 | 0.04 | 0.824 | O 73% |
| 107 | 9.63 to 9.85 | 0.02 | 0.02 | 0.820 | O 74% |
| 108 | 9.73 to 10.11 | 0.10 | 0.01 | 0.815 | O 69% |
| 109 | 10.34 to 10.68 | 0.18 | 0.06 | 0.797 | O 77% |
| 110 | 10.45 to 10.82 | 0.14 | 0.05 | 0.792 | O 79% |
| 111 | 10.71 to 11.08 | 0.18 | 0.14 | 0.781 | O 82% |
| 112 | 10.88 to 11.17 | 0.22 | 0.24 | 0.777 | O 84% |
| 113 | 11.07 to 11.26 | 0.15 | 0.14 | 0.772 | O 83% |
| 114 | 11.34 to 11.78 | 0.32 | 0.22 | 0.756 | O 85% |
| 115 | 11.50 to 12.22 | 0.62 | 0.23 | 0.744 | O 90% |
| 116 | 11.51 to 12.25 | 0.65 | 0.27 | 0.742 | O 90% |
| 117 | 12.05 to 12.33 | 0.43 | 0.33 | 0.734 | O 87% |
| 118 | 12.19 to 12.46 | 0.41 | 0.21 | 0.731 | O 88% |
| 119 | 12.40 to 12.55 | 0.34 | 0.23 | 0.725 | O 87% |
| 120 | 12.48 to 12.60 | 0.20 | 0.19 | 0.723 | O 85% |
| 121 | 12.59 to 12.89 | 0.25 | 0.16 | 0.714 | O 84% |
| 122 | 12.88 to 12.94 | 0.23 | 0.12 | 0.709 | O 83% |
| 123 | 12.90 to 12.97 | 0.19 | 0.14 | 0.708 | O 82% |
| 124 | 12.98 to 13.73 | 0.45 | 0.18 | 0.698 | O 90% |
| 125 | 13.16 to 13.83 | 0.43 | 0.28 | 0.694 | O 89% |
| 126 | 13.21 to 13.86 | 0.49 | 0.16 | 0.691 | O 91% |
| 127 | 14.85 to 15.92 | 0.43 | 0.15 | 0.614 | O 84% |
| 128 | 14.86 to 16.06 | 0.41 | 0.12 | 0.610 | O 85% |
| 129 | 14.94 to 16.14 | 0.36 | 0.15 | 0.608 | O 85% |
| 130 | 15.40 to 16.16 | 0.49 | 0.10 | 0.601 | O 78% |
| 131 | 15.52 to 16.49 | 0.48 | 0.13 | 0.595 | O 81% |
| 132 | 15.56 to 16.56 | 0.46 | 0.12 | 0.593 | O 80% |
| 133 | 15.72 to 16.78 | 0.36 | 0.21 | 0.589 | O 84% |
| 134 | 15.89 to 16.82 | 0.38 | 0.20 | 0.585 | O 83% |
| 135 | 15.97 to 16.98 | 0.48 | 0.14 | 0.581 | O 79% |
| 136 | 16.20 to 17.05 | 0.48 | 0.09 | 0.575 | O 75% |
| 137 | 16.45 to 17.07 | 0.44 | 0.06 | 0.570 | O 74% |
| 138 | 16.51 to 17.13 | 0.37 | 0.12 | 0.563 | O 77% |
| 139 | 16.57 to 17.26 | 0.23 | 0.14 | 0.559 | O 83% |
| 140 | 16.62 to 17.32 | 0.19 | 0.11 | 0.557 | O 84% |
| 141 | 16.78 to 17.40 | 0.26 | 0.11 | 0.553 | O 83% |
| 142 | 16.90 to 17.51 | 0.24 | 0.11 | 0.548 | O 85% |
| 143 | 17.38 to 17.61 | 0.39 | 0.10 | 0.541 | O 78% |
| 144 | 17.44 to 17.70 | 0.38 | 0.11 | 0.537 | O 74% |
| 145 | 17.73 to 18.37 | 0.46 | 0.02 | 0.522 | O 71% |
| 146 | 17.82 to 18.40 | 0.47 | 0.03 | 0.520 | O 70% |
| 147 | 18.04 to 18.46 | 0.52 | 0.04 | 0.513 | O 71% |
| 148 | 18.09 to 18.63 | 0.54 | 0.01 | 0.509 | O 75% |
| 149 | 18.40 to 18.72 | 0.53 | 0.01 | 0.503 | O 75% |
| 150 | 18.80 to 18.90 | 0.54 | 0.00 | 0.492 | O 74% |
| 151 | 22.03 to 22.12 | 0.34 | 0.00 | 0.387 | O 85% |
| 152 | 22.21 to 22.37 | 0.34 | 0.01 | 0.381 | O 86% |
| 153 | 22.39 to 22.50 | 0.36 | 0.01 | 0.376 | O 87% |
| 154 | 22.57 to 22.69 | 0.36 | 0.01 | 0.371 | O 87% |
| 155 | 22.60 to 22.78 | 0.29 | 0.01 | 0.369 | O 88% |
| 156 | 22.70 to 22.98 | 0.29 | 0.01 | 0.365 | O 87% |
| 157 | 22.97 to 23.27 | 0.13 | 0.04 | 0.356 | O 88% |
| 158 | 23.22 to 23.35 | 0.09 | 0.08 | 0.352 | O 88% |
| 159 | 23.30 to 23.44 | 0.08 | 0.06 | 0.349 | O 88% |
| 160 | 23.35 to 23.63 | 0.10 | 0.05 | 0.346 | O 89% |
| 161 | 23.37 to 23.70 | 0.11 | 0.03 | 0.344 | O 89% |
| 162 | 23.39 to 23.82 | 0.08 | 0.03 | 0.342 | O 88% |
| 163 | 23.75 to 23.91 | 0.02 | 0.06 | 0.336 | O 88% |
| 164 | 23.78 to 24.06 | 0.00 | 0.05 | 0.334 | O 88% |
| 165 | 23.99 to 24.34 | 0.00 | 0.03 | 0.328 | O 89% |
| 166 | 24.11 to 24.44 | −0.01 | 0.02 | 0.324 | O 89% |
| 167 | 24.31 to 24.57 | −0.02 | 0.01 | 0.319 | O 89% |
| 168 | 24.36 to 24.60 | −0.03 | 0.01 | 0.317 | O 89% |
| 169 | 24.95 to 25.76 | −0.07 | 0.06 | 0.293 | O 90% |
| 170 | 25.31 to 25.94 | −0.05 | 0.07 | 0.285 | O 90% |
| 171 | 25.83 to 26.13 | −0.08 | 0.06 | 0.279 | O 92% |
| 172 | 26.12 to 26.20 | −0.09 | 0.03 | 0.275 | O 92% |
| 173 | 26.19 to 26.32 | −0.10 | 0.03 | 0.273 | O 92% |
| 174 | 26.25 to 26.49 | −0.10 | 0.00 | 0.270 | O 92% |
| 175 | 26.54 to 26.77 | −0.10 | 0.01 | 0.263 | O 93% |
| 176 | 26.57 to 26.88 | −0.10 | 0.01 | 0.262 | O 92% |
| 177 | 27.02 to 27.07 | −0.03 | 0.00 | 0.254 | O 94% |
| 178 | 27.12 to 27.15 | −0.03 | 0.01 | 0.252 | O 94% |
| 179 | 27.22 to 27.30 | 0.04 | 0.01 | 0.249 | O 94% |
| 180 | 27.27 to 27.36 | −0.09 | 0.01 | 0.248 | O 94% |

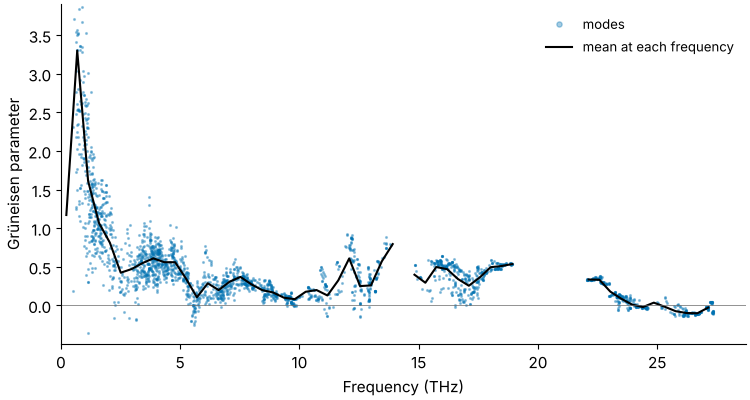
The volume Grüneisen parameters of 2,500 modes of S8 picked at random from the mesh, of which 20 lie outside the plot. A positive one softens as the crystal swells. Modes with a negative one hold 5.2% of the heat capacity at 300 K.

#### Expansion to first order

Warming at a fixed cell builds up a thermal pressure, positive in compression, whose slope with temperature is Σ c·γᵢ/V over the modes, where c is a mode's heat capacity. Letting the cell yield turns that into α = S·Σ c·γ/V. At 300 K, Cv = 2.3021 k per atom and V = 18.553 Å³ per atom, so Cv/V = 1.7131 MPa/K.

| Direction | γ, weighted by heat capacity | Thermal pressure's slope (MPa/K) | α (10⁻⁶/K) |
| --- | --- | --- | --- |
| xx | 0.775 | 1.328 | 30.86 |
| yy | 0.602 | 1.032 | 12.37 |
| zz | 0.469 | 0.804 | 1.31 |
| yz | −0.091 | −0.156 | −4.16 |
| xz | 0.382 | 0.655 | 34.44 |
| xy | 0.087 | 0.150 | 8.57 |

The first three add up to a volume coefficient of 44.5×10⁻⁶/K, and the shears are engineering strains. The tensor's principal values are −7.3, 12.7, 39.1×10⁻⁶/K. Zero-point motion alone swells the static cell by 0.55% in volume. The heat capacity at constant pressure adds T·V·α·C·α, which is 0.0320 k per atom at 300 K.

| T (K) | γ = αBV/Cv | α along a (10⁻⁶/K) | along b | along c | α volume | Volume over the static one (%) | Cp (J/(K mol of atoms)) |
| --- | --- | --- | --- | --- | --- | --- | --- |
| 30 | 1.534 | 11.84 | 5.63 | −1.02 | 18.08 | 0.575 | 3.203 |
| 40 | 1.354 | 15.11 | 6.08 | −0.59 | 22.08 | 0.595 | 4.432 |
| 50 | 1.221 | 17.70 | 6.41 | −0.20 | 25.22 | 0.619 | 5.616 |
| 75 | 1.014 | 22.03 | 7.21 | 0.50 | 30.67 | 0.689 | 8.236 |
| 100 | 0.898 | 24.61 | 8.06 | 0.81 | 34.15 | 0.771 | 10.365 |
| 125 | 0.825 | 26.34 | 8.89 | 0.92 | 36.65 | 0.859 | 12.121 |
| 150 | 0.774 | 27.59 | 9.65 | 0.95 | 38.58 | 0.954 | 13.613 |
| 200 | 0.706 | 29.26 | 10.88 | 0.94 | 41.39 | 1.154 | 16.047 |
| 250 | 0.662 | 30.25 | 11.76 | 0.95 | 43.27 | 1.366 | 17.938 |
| 300 | 0.631 | 30.86 | 12.38 | 0.97 | 44.54 | 1.586 | 19.406 |
| 350 | 0.609 | 31.24 | 12.81 | 1.00 | 45.42 | 1.811 | 20.546 |
| 400 | 0.593 | 31.48 | 13.13 | 1.02 | 46.05 | 2.039 | 21.435 |
| 450 | 0.581 | 31.64 | 13.36 | 1.05 | 46.50 | 2.271 | 22.137 |
| 500 | 0.571 | 31.76 | 13.53 | 1.07 | 46.84 | 2.504 | 22.698 |
| 600 | 0.559 | 31.90 | 13.77 | 1.10 | 47.30 | 2.975 | 23.530 |
| 700 | 0.551 | 31.98 | 13.92 | 1.13 | 47.59 | 3.450 | 24.112 |
| 800 | 0.545 | 32.03 | 14.02 | 1.15 | 47.78 | 3.927 | 24.544 |

Under 30 K the mesh is too coarse for the few modes that count. By 900 K the strain from warming has passed 1.7% in the mean or 3% in one direction, and a theory of first order gives no value.

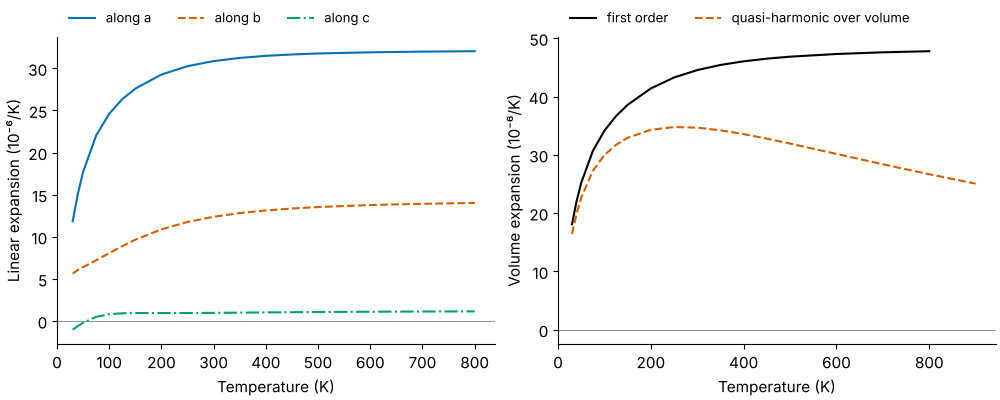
The coefficients of thermal expansion of S8, along the conventional cell's axes to first order (left) and of its volume (right). The first-order curves end before the strain from warming passes 1.7% in the mean or 3% in one direction. The quasi-harmonic curve ends where its least free energy leaves the volumes in the fit, or at 1,000 K.

#### The quasi-harmonic approximation over volume

At each of these volumes the cell's shape and the atoms were relaxed in the static potential, and the phonons were calculated again. Energies are in meV per atom, the static one being measured from the static minimum.

| Change (%) | Volume (Å³/atom) | Static energy | Static pressure (GPa) | Lowest mode (THz) | Mean (THz) | Phonons' free energy at 0 K | 300 K | 600 K | 900 K | In the fit |
| --- | --- | --- | --- | --- | --- | --- | --- | --- | --- | --- |
| 0.0 | 18.553 | 0.00 | 0.000 | 0.09 | 10.343 | 64.16 | 21.62 | −83.49 | −225.29 | yes |
| 1.0 | 18.739 | 0.14 | −0.231 | 0.06 | 10.317 | 64.00 | 21.11 | −84.46 | −226.74 | yes |
| 2.0 | 18.924 | 0.53 | −0.455 | 0.08 | 10.298 | 63.88 | 20.88 | −84.86 | −227.32 | yes |
| 3.5 | 19.203 | 1.60 | −0.767 | 0.04 | 10.268 | 63.70 | 20.33 | −85.90 | −228.86 | yes |
| 5.0 | 19.481 | 3.18 | −1.050 | 0.09i | 10.236 | 63.50 | 19.76 | −86.95 | −230.41 | no |
| 7.0 | 19.852 | 5.85 | −1.247 | 0.09 | 10.201 | 63.28 | 19.61 | −87.19 | −230.74 | no |
| 9.5 | 20.316 | 9.98 | −1.599 | 0.07 | 10.156 | 63.01 | 18.87 | −88.55 | −232.75 | no |

The scan's 2 volumes below the static one aren't shown, and the fit uses 2 of them.

Modes that are imaginary or under 0.1 THz are left out of the sums, and take their entropy with them. So the fit uses the longest run of volumes round the static one in which a real lowest mode keeps a third of its frequency, the share that is left out changes by under 0.05%, the cell relaxed, and the results lie on smooth curves.

The static energy is fitted by a third-order Birch–Murnaghan curve, which gives the calculated pressures within 0.01 GPa, and the phonons' free energy by a parabola, which misses it at 300 K by at most 0.095 meV per atom. Their sum F is least at the equilibrium volume. There B = V·∂²F/∂V², α = (∂s/∂V)/B with s the entropy, and Cp = Cv + T·V·B·α².

| T (K) | Volume (Å³/atom) | B (GPa) | α volume (10⁻⁶/K) | The same to first order | Cp (J/(K mol of atoms)) |
| --- | --- | --- | --- | --- | --- |
| 0 | 18.6537 | 24.7 | 0.0 | 0.0 | 0.000 |
| 50 | 18.6655 | 24.7 | 22.7 | 25.2 | 5.626 |
| 75 | 18.6772 | 24.9 | 27.3 | 30.7 | 8.236 |
| 100 | 18.6905 | 25.0 | 30.0 | 34.2 | 10.354 |
| 125 | 18.7050 | 25.1 | 31.7 | 36.6 | 12.098 |
| 150 | 18.7201 | 25.3 | 32.9 | 38.6 | 13.577 |
| 200 | 18.7517 | 25.6 | 34.3 | 41.4 | 15.982 |
| 250 | 18.7841 | 25.9 | 34.8 | 43.3 | 17.839 |
| 300 | 18.8168 | 26.3 | 34.7 | 44.5 | 19.271 |
| 350 | 18.8494 | 26.6 | 34.2 | 45.4 | 20.371 |
| 400 | 18.8813 | 27.0 | 33.6 | 46.0 | 21.220 |
| 450 | 18.9127 | 27.4 | 32.8 | 46.5 | 21.879 |
| 500 | 18.9433 | 27.8 | 31.9 | 46.8 | 22.397 |
| 600 | 19.0022 | 28.6 | 30.2 | 47.3 | 23.138 |
| 700 | 19.0578 | 29.4 | 28.4 | 47.6 | 23.627 |
| 800 | 19.1104 | 30.3 | 26.7 | 47.8 | 23.962 |
| 900 | 19.1599 | 31.1 | 25.1 | none | 24.200 |

By 1000 K the least free energy has left the volumes in the fit, and no value is given.

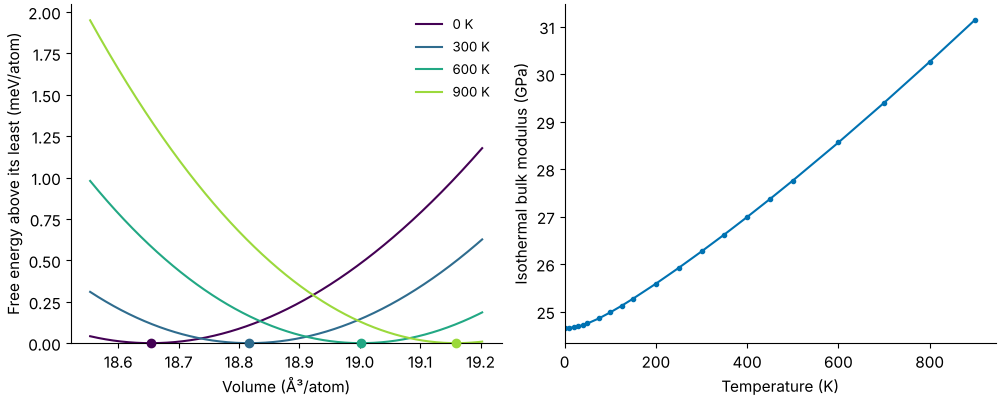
The fitted quasi-harmonic free energy of S8 against volume, each curve measured from its own lowest value, with a dot on each minimum that lies inside the range (left). The bulk modulus is the curvature at the minimum (right). Volumes below the static one aren't shown.

#### Error bars

A repeat of S8 in a supercell of 240 atoms had atoms that moved by 0.16 Å under one sign of the yz strain and 0.04 Å under the other, and so fell into another minimum, so it gives no value, and the results are sensitive to those settings.

The fit over volume was repeated without an outer volume.

| Fit | B (GPa) | α volume (10⁻⁶/K) |
| --- | --- | --- |
| All volumes | 26.26 | 34.66 |
| Without the smallest | 28.35 | 32.49 |
| Without the largest | 26.68 | 32.76 |

The potential was tested against r²SCAN+rVV10 in a cell of 60 atoms of S8, at rest and with every atom moved at random by about 0.06 Å along each axis, one way and then the opposite way. The part of the forces that changes sign is harmonic, and the part that keeps its sign is anharmonic.

| Part | DFT's rms force (eV/Å) | The potential's over DFT's, by least squares | Rms miss |
| --- | --- | --- | --- |
| Harmonic | 1.8448 | 0.99 | 5% |
| Anharmonic | 0.6028 | 1.00 | 6% |

Scaling each set of constants to match DFT gives a further row. The expansion goes as the cubic constants over the square of the harmonic ones, γ as their plain ratio, B as the harmonic ones, and the entropy as −1.5R times their logarithm.

| Value | Source | Arithmetic | Change |
| --- | --- | --- | --- |
| Volume expansion, first order (10⁻⁶/K) | the two theories | 34.66 − 44.54 | −9.88 |
| Volume expansion, first order (10⁻⁶/K) | the overall force ratio to DFT | 44.54 × (0.99²/1.00 − 1) | −0.89 |
| Volume expansion, quasi-harmonic over volume (10⁻⁶/K) | the two theories | 44.54 − 34.66 | 9.88 |
| Volume expansion, quasi-harmonic over volume (10⁻⁶/K) | the fit's range | 32.49 − 34.66 | −2.17 |
| Volume expansion, quasi-harmonic over volume (10⁻⁶/K) | the overall force ratio to DFT | 34.66 × (0.99²/1.00 − 1) | −0.69 |
| Grüneisen parameter, αBV/Cv | the two theories | −9.88 × 0.0142, which is BV/Cv in 10⁶ K | −0.14 |
| Grüneisen parameter, αBV/Cv | the overall force ratio to DFT | 0.63 × (0.99/1.00 − 1) | −0.01 |
| Cp (J/(K mol of atoms)) | the expansion's bar | 2 × 9.92/59.14 × 0.27, which is Cp − Cv; 59.14 is the sum of the principal expansions without their signs | 0.09 |
| Vibrational entropy (J/(K mol of atoms)) | the overall force ratio to DFT | 1.5R × ln 0.99 | −0.13 |
| Static bulk modulus (GPa) | the overall force ratio to DFT | 24.26 × (1/0.99 − 1) | 0.25 |
| Bulk modulus, quasi-harmonic over volume (GPa) | the fit's range | 28.35 − 26.26 | 2.09 |
| Bulk modulus, quasi-harmonic over volume (GPa) | the overall force ratio to DFT | 26.26 × (1/0.99 − 1) | 0.27 |

A value's bar is the root of the sum of the squares of its changes, and at least one in the last place that is printed.

### The polymorph's values

| At 300 K | Value | Error bar | The bar covers |
| --- | --- | --- | --- |
| Volume expansion, first order (10⁻⁶/K) | 44.5 | ±9.9 | the two theories; the overall force ratio to DFT |
| Volume expansion, quasi-harmonic over volume (10⁻⁶/K) | 34.7 | ±10.1 | the two theories; the fit's range; the overall force ratio to DFT |
| Grüneisen parameter, αBV/Cv | 0.63 | ±0.14 | the two theories; the overall force ratio to DFT |
| Cp (J/(K mol of atoms)) | 19.41 | ±0.09 | the expansion's bar |
| Vibrational entropy (J/(K mol of atoms)) | 25.80 | ±0.13 | the overall force ratio to DFT |
| Static bulk modulus (GPa) | 24.3 | ±0.2 | the overall force ratio to DFT |
| Bulk modulus, quasi-harmonic over volume (GPa) | 26.3 | ±2.1 | the fit's range; the overall force ratio to DFT |
| Cp (J/(g K)) | 0.294 | ±0.001 | the expansion's bar |
| Debye temperature of the hot limit, from the mean square frequency (K) | 812 | not calculated | nothing |

The linear expansion of S8 at 300 K, to first order and in 10⁻⁶/K, is:

| Run | Along a | Along b | Along c | Least principal value | Middle | Greatest |
| --- | --- | --- | --- | --- | --- | --- |
| Main | 30.9 | 12.4 | 1.0 | −7.3 | 12.7 | 39.1 |

No bar covers anharmonicity beyond the quasi-harmonic level or the functional's error. The test against DFT enters only as overall ratios of the forces in a fixed cell, and strains nothing, so the potential's error can be far over these bars, most of all in the bulk modulus. A repeat of S8 in a supercell of 240 atoms had atoms that moved by 0.16 Å under one sign of the yz strain and 0.04 Å under the other, and so fell into another minimum, so it gives no value, and the results are sensitive to those settings. For these phonons DFT's structure of S8 was relaxed afresh in PET-MAD, which changed it by 1.2% in volume and up to 0.31 Å in an atom's place. The phonons are those of the result, which can differ from the search's structure too. No separate long-range electric term is added to the phonons, so the splitting of longitudinal from transverse optical modes is missing at Γ and rough near it. Values above room temperature assume that the phase survives. The electrons' heat capacity is left out.



The quasi-harmonic bulk modulus rises on warming here, which is suspect. The scan over volume keeps the shape of least static energy at each volume, and not that of least free energy. In another structure, where that was tested by freeing all six strains, it had left the expansion above 300 K too low. So the quasi-harmonic values are rough, most of all when hot.



## Thermal conductivity of the lattice of polymorph S8

The potential here is PET-MAD (pet-mad-s v1.6.0), an open one that learned r²SCAN and covers these elements. It has no spin–orbit coupling, and no bar covers that. Po is given a mass of 208.98, and the heat and damage of radioactive decay are left out.

Phonons carry heat in two ways. Each mode travels as a particle until it is scattered, which gives κ = Σ c·v·v·τ/V from its heat capacity c, group velocity v and lifetime τ. Where branches lie closer together than their widths, heat also passes between them like a wave. That second part, the coherence, comes from the terms of the Green–Kubo formula that join two different branches at one wave vector, each weighted by a Lorentzian of their difference in frequency with the sum of their widths. It is negligible in simple crystals, but its share grows with temperature, and it can dominate in large or soft cells. Both need the modes' widths, and so the cubic part of the energy.

### Polymorph S8

The structure (60 atoms in the primitive cell) is at rest in the potential, and its harmonic constants come from a supercell of 480 atoms.

#### How anharmonic it is

Six supercells were drawn at each temperature from the harmonic phonons' own distribution of displacements, with zero-point motion and without modes under 0.3 THz. The measure is the rms of the force that the harmonic constants miss, over the rms of the whole force. Perturbation theory is taken here to be rough where that passes 0.4.

| T (K) | All atoms | O | Ge | Po |
| --- | --- | --- | --- | --- |
| 100 | 0.182 | 0.174 | 0.188 | 0.216 |
| 300 | 0.240 | 0.236 | 0.229 | 0.298 |
| 600 | 0.316 | 0.322 | 0.294 | 0.356 |

#### Third-order force constants

Each atom of the primitive cell was moved by ±0.03 Å along each axis, together with each atom within 5.97 Å of it, in a supercell of 240 atoms. That took 106,992 supercells. From the force F on a third atom, Φ = −[F(+,+) − F(+,−) − F(−,+) + F(−,−)]/(4h²), where h is the step. The constants were kept for the 74,628 ordered sets of three atoms, the first in the primitive cell, that all lie within that range of one another. They should not depend on the order of the three, and averaging over the orders changed them by 0.21%. They should also sum to zero over any one atom, since moving the whole crystal costs nothing. The cut-off breaks that rule slightly, and restoring it changed them by 0.67%.

#### Widths

A mode decays into two others, or merges with one, at a rate given by the golden rule, and its width is that rate over 2π. The sum runs over a mesh of 108 wave vectors, of which 55 are distinct, with tetrahedra for the conservation of energy. Natural isotopes add a width that doesn't depend on temperature. Widths here are full widths in THz, and a lifetime is τ = 1/(2π × width). These are the optical modes at Γ. The rule fails for a mode that is wider than its frequency, and overstates the isotopes' width in a flat branch. No separate long-range electric term is added to the phonons, so the splitting of longitudinal from transverse optical modes is missing at Γ and rough near it.

| Mode | THz | Width at 100 K | 300 K | 600 K | From isotopes | Lifetime at 300 K (ps) |
| --- | --- | --- | --- | --- | --- | --- |
| 4 | 0.43 | 0.0363 | 0.1118 | 0.2242 | 0.0000 | 1.42 |
| 5 | 0.51 | 0.0397 | 0.1217 | 0.2441 | 0.0000 | 1.31 |
| 6 | 0.63 | 0.0596 | 0.1836 | 0.3685 | 0.0000 | 0.867 |
| 7 | 0.64 | 0.0303 | 0.0934 | 0.1873 | 0.0000 | 1.70 |
| 8 | 0.68 | 0.0151 | 0.0467 | 0.0936 | 0.0000 | 3.41 |
| 9 | 0.76 | 0.0376 | 0.1159 | 0.2325 | 0.0000 | 1.37 |
| 10 | 0.85 | 0.0279 | 0.0858 | 0.1723 | 0.0000 | 1.85 |
| 11 | 0.86 | 0.0248 | 0.0768 | 0.1543 | 0.0000 | 2.07 |
| 12 | 0.93 | 0.0095 | 0.0301 | 0.0606 | 0.0000 | 5.29 |
| 13 | 0.98 | 0.0363 | 0.1130 | 0.2269 | 0.0000 | 1.41 |
| 14 | 1.00 | 0.0162 | 0.0508 | 0.1022 | 0.0000 | 3.13 |
| 15 | 1.06 | 0.0213 | 0.0663 | 0.1333 | 0.0000 | 2.40 |
| 16 | 1.10 | 0.0225 | 0.0701 | 0.1408 | 0.0000 | 2.27 |
| 17 | 1.16 | 0.0181 | 0.0561 | 0.1128 | 0.0000 | 2.84 |
| 18 | 1.24 | 0.0432 | 0.1320 | 0.2648 | 0.0000 | 1.21 |
| 19 | 1.28 | 0.0391 | 0.1203 | 0.2416 | 0.0000 | 1.32 |
| 20 | 1.30 | 0.0248 | 0.0765 | 0.1536 | 0.0000 | 2.08 |
| 21 | 1.45 | 0.0442 | 0.1381 | 0.2778 | 0.0001 | 1.15 |
| 22 | 1.47 | 0.0590 | 0.1796 | 0.3600 | 0.0001 | 0.886 |
| 23 | 1.54 | 0.0932 | 0.2796 | 0.5595 | 0.0001 | 0.569 |
| 24 | 1.56 | 0.0338 | 0.1047 | 0.2104 | 0.0001 | 1.52 |
| 25 | 1.76 | 0.0400 | 0.1228 | 0.2464 | 0.0000 | 1.30 |
| 26 | 1.80 | 0.0534 | 0.1636 | 0.3282 | 0.0001 | 0.972 |
| 27 | 1.90 | 0.0323 | 0.1002 | 0.2014 | 0.0001 | 1.59 |
| 28 | 2.09 | 0.0233 | 0.0747 | 0.1508 | 0.0002 | 2.13 |
| 29 | 2.16 | 0.0376 | 0.1174 | 0.2364 | 0.0003 | 1.35 |
| 30 | 2.25 | 0.0198 | 0.0646 | 0.1312 | 0.0002 | 2.46 |
| 31 | 2.53 | 0.0373 | 0.1167 | 0.2352 | 0.0003 | 1.36 |
| 32 | 2.70 | 0.0577 | 0.1764 | 0.3548 | 0.0005 | 0.900 |
| 33 | 2.88 | 0.0383 | 0.1209 | 0.2440 | 0.0008 | 1.31 |
| 34 | 3.10 | 0.0166 | 0.0548 | 0.1119 | 0.0002 | 2.90 |
| 35 | 3.13 | 0.0166 | 0.0567 | 0.1172 | 0.0001 | 2.80 |
| 36 | 3.17 | 0.0160 | 0.0544 | 0.1119 | 0.0000 | 2.92 |
| 37 | 3.32 | 0.0326 | 0.1076 | 0.2188 | 0.0005 | 1.47 |
| 38 | 3.35 | 0.0065 | 0.0210 | 0.0426 | 0.0000 | 7.57 |
| 39 | 3.40 | 0.0326 | 0.1084 | 0.2207 | 0.0003 | 1.46 |
| 40 | 3.41 | 0.0126 | 0.0409 | 0.0829 | 0.0001 | 3.88 |
| 41 | 3.48 | 0.0456 | 0.1529 | 0.3114 | 0.0004 | 1.04 |
| 42 | 3.70 | 0.0095 | 0.0321 | 0.0660 | 0.0001 | 4.94 |
| 43 | 3.86 | 0.0188 | 0.0726 | 0.1523 | 0.0005 | 2.18 |
| 44 | 3.93 | 0.0234 | 0.0797 | 0.1639 | 0.0008 | 1.98 |
| 45 | 3.96 | 0.0172 | 0.0605 | 0.1252 | 0.0014 | 2.57 |
| 46 | 4.00 | 0.0379 | 0.1339 | 0.2748 | 0.0004 | 1.18 |
| 47 | 4.04 | 0.0221 | 0.0786 | 0.1624 | 0.0006 | 2.01 |
| 48 | 4.05 | 0.0235 | 0.0838 | 0.1738 | 0.0003 | 1.89 |
| 49 | 4.07 | 0.0252 | 0.0905 | 0.1877 | 0.0003 | 1.75 |
| 50 | 4.09 | 0.0166 | 0.0603 | 0.1257 | 0.0004 | 2.62 |
| 51 | 4.14 | 0.0167 | 0.0538 | 0.1092 | 0.0003 | 2.94 |
| 52 | 4.18 | 0.0199 | 0.0639 | 0.1294 | 0.0003 | 2.48 |
| 53 | 4.25 | 0.0229 | 0.0798 | 0.1642 | 0.0004 | 1.98 |
| 54 | 4.32 | 0.0350 | 0.1192 | 0.2446 | 0.0005 | 1.33 |
| 55 | 4.34 | 0.0328 | 0.1102 | 0.2252 | 0.0010 | 1.43 |
| 56 | 4.35 | 0.0282 | 0.0981 | 0.2019 | 0.0007 | 1.61 |
| 57 | 4.38 | 0.0233 | 0.0805 | 0.1654 | 0.0016 | 1.94 |
| 58 | 4.57 | 0.0414 | 0.1422 | 0.2917 | 0.0006 | 1.11 |
| 59 | 4.58 | 0.0392 | 0.1323 | 0.2706 | 0.0010 | 1.19 |
| 60 | 4.59 | 0.0393 | 0.1262 | 0.2563 | 0.0017 | 1.24 |
| 61 | 4.67 | 0.0426 | 0.1442 | 0.2949 | 0.0008 | 1.10 |
| 62 | 4.80 | 0.0641 | 0.2093 | 0.4260 | 0.0007 | 0.758 |
| 63 | 4.91 | 0.0514 | 0.1841 | 0.3826 | 0.0008 | 0.861 |
| 64 | 5.13 | 0.0606 | 0.1987 | 0.4071 | 0.0022 | 0.792 |
| 65 | 5.19 | 0.0548 | 0.1799 | 0.3676 | 0.0022 | 0.874 |
| 66 | 5.29 | 0.0373 | 0.1358 | 0.2838 | 0.0011 | 1.16 |
| 67 | 5.37 | 0.0397 | 0.1389 | 0.2873 | 0.0009 | 1.14 |
| 68 | 5.40 | 0.0483 | 0.1658 | 0.3413 | 0.0008 | 0.955 |
| 69 | 5.42 | 0.0366 | 0.1318 | 0.2747 | 0.0011 | 1.20 |
| 70 | 5.58 | 0.0580 | 0.2054 | 0.4237 | 0.0008 | 0.772 |
| 71 | 5.67 | 0.0491 | 0.1744 | 0.3601 | 0.0009 | 0.908 |
| 72 | 5.79 | 0.0499 | 0.1721 | 0.3543 | 0.0006 | 0.922 |
| 73 | 6.07 | 0.0656 | 0.2409 | 0.5014 | 0.0007 | 0.659 |
| 74 | 6.12 | 0.0620 | 0.2177 | 0.4506 | 0.0009 | 0.728 |
| 75 | 6.14 | 0.0305 | 0.1023 | 0.2117 | 0.0006 | 1.55 |
| 76 | 6.38 | 0.0593 | 0.2141 | 0.4454 | 0.0006 | 0.742 |
| 77 | 6.47 | 0.0391 | 0.1343 | 0.2796 | 0.0046 | 1.15 |
| 78 | 6.51 | 0.0352 | 0.1278 | 0.2703 | 0.0014 | 1.23 |
| 79 | 6.56 | 0.0380 | 0.1408 | 0.2976 | 0.0016 | 1.12 |
| 80 | 6.65 | 0.0437 | 0.1369 | 0.2809 | 0.0050 | 1.12 |
| 81 | 6.74 | 0.0464 | 0.1441 | 0.2938 | 0.0034 | 1.08 |
| 82 | 6.78 | 0.0473 | 0.1558 | 0.3212 | 0.0012 | 1.01 |
| 83 | 6.79 | 0.0495 | 0.1640 | 0.3379 | 0.0015 | 0.961 |
| 84 | 6.81 | 0.0483 | 0.1582 | 0.3252 | 0.0020 | 0.993 |
| 85 | 6.91 | 0.0665 | 0.2166 | 0.4442 | 0.0027 | 0.726 |
| 86 | 7.11 | 0.0542 | 0.1814 | 0.3746 | 0.0035 | 0.861 |
| 87 | 7.29 | 0.0364 | 0.1273 | 0.2682 | 0.0026 | 1.22 |
| 88 | 7.38 | 0.0495 | 0.1687 | 0.3523 | 0.0012 | 0.937 |
| 89 | 7.43 | 0.0480 | 0.1607 | 0.3343 | 0.0021 | 0.978 |
| 90 | 7.47 | 0.0437 | 0.1571 | 0.3333 | 0.0016 | 1.00 |
| 91 | 7.61 | 0.0529 | 0.1885 | 0.3967 | 0.0023 | 0.834 |
| 92 | 7.90 | 0.0379 | 0.1402 | 0.2988 | 0.0024 | 1.12 |
| 93 | 7.91 | 0.0546 | 0.2059 | 0.4316 | 0.0012 | 0.768 |
| 94 | 8.06 | 0.0635 | 0.2123 | 0.4394 | 0.0004 | 0.748 |
| 95 | 8.15 | 0.0562 | 0.2046 | 0.4300 | 0.0006 | 0.776 |
| 96 | 8.43 | 0.0429 | 0.1573 | 0.3378 | 0.0025 | 0.996 |
| 97 | 8.45 | 0.0345 | 0.1226 | 0.2608 | 0.0067 | 1.23 |
| 98 | 8.50 | 0.0391 | 0.1420 | 0.3035 | 0.0020 | 1.11 |
| 99 | 8.55 | 0.0436 | 0.1442 | 0.3014 | 0.0192 | 0.974 |
| 100 | 8.87 | 0.0472 | 0.1550 | 0.3231 | 0.0071 | 0.982 |
| 101 | 8.92 | 0.0540 | 0.1721 | 0.3557 | 0.0130 | 0.860 |
| 102 | 9.04 | 0.0450 | 0.1590 | 0.3378 | 0.0150 | 0.915 |
| 103 | 9.29 | 0.0604 | 0.1903 | 0.3919 | 0.0110 | 0.791 |
| 104 | 9.40 | 0.0567 | 0.1864 | 0.3899 | 0.0328 | 0.726 |
| 105 | 9.56 | 0.0570 | 0.1673 | 0.3414 | 0.0240 | 0.832 |
| 106 | 9.63 | 0.0573 | 0.1822 | 0.3801 | 0.0101 | 0.828 |
| 107 | 9.80 | 0.0551 | 0.1896 | 0.4053 | 0.0119 | 0.790 |
| 108 | 10.00 | 0.0601 | 0.1901 | 0.3952 | 0.0072 | 0.807 |
| 109 | 10.71 | 0.1419 | 0.3879 | 0.7842 | 0.0007 | 0.410 |
| 110 | 10.88 | 0.1553 | 0.4225 | 0.8517 | 0.0014 | 0.375 |
| 111 | 10.94 | 0.0965 | 0.2732 | 0.5562 | 0.0048 | 0.572 |
| 112 | 11.05 | 0.1752 | 0.5061 | 1.0431 | 0.0010 | 0.314 |
| 113 | 11.13 | 0.1810 | 0.5592 | 1.1840 | 0.0031 | 0.283 |
| 114 | 11.38 | 0.1842 | 0.4749 | 0.9449 | 0.0003 | 0.335 |
| 115 | 11.44 | 0.1364 | 0.3785 | 0.7847 | 0.0000 | 0.420 |
| 116 | 11.52 | 0.1196 | 0.3349 | 0.6800 | 0.0006 | 0.474 |
| 117 | 12.02 | 0.1179 | 0.3021 | 0.6040 | 0.0000 | 0.527 |
| 118 | 12.26 | 0.1673 | 0.3938 | 0.7790 | 0.0103 | 0.394 |
| 119 | 12.52 | 0.1744 | 0.3937 | 0.7751 | 0.0067 | 0.398 |
| 120 | 12.55 | 0.1716 | 0.3774 | 0.7343 | 0.0043 | 0.417 |
| 121 | 12.59 | 0.1414 | 0.3156 | 0.6164 | 0.0148 | 0.482 |
| 122 | 12.90 | 0.1819 | 0.3959 | 0.7683 | 0.1350 | 0.300 |
| 123 | 12.92 | 0.1510 | 0.3448 | 0.6839 | 0.1369 | 0.330 |
| 124 | 13.57 | 0.1977 | 0.5162 | 1.0239 | 0.0043 | 0.306 |
| 125 | 13.65 | 0.1406 | 0.3734 | 0.7442 | 0.0034 | 0.422 |
| 126 | 13.75 | 0.1393 | 0.3789 | 0.7584 | 0.0041 | 0.416 |
| 127 | 14.83 | 0.1654 | 0.4120 | 0.8088 | 0.0000 | 0.386 |
| 128 | 14.85 | 0.1592 | 0.4068 | 0.8038 | 0.0012 | 0.390 |
| 129 | 14.92 | 0.2190 | 0.5808 | 1.1513 | 0.0001 | 0.274 |
| 130 | 15.38 | 0.1606 | 0.3336 | 0.6432 | 0.0006 | 0.476 |
| 131 | 15.50 | 0.0950 | 0.2198 | 0.4331 | 0.0001 | 0.724 |
| 132 | 15.55 | 0.1373 | 0.3076 | 0.6082 | 0.0060 | 0.508 |
| 133 | 15.72 | 0.0679 | 0.1679 | 0.3345 | 0.0278 | 0.814 |
| 134 | 15.91 | 0.0655 | 0.1599 | 0.3177 | 0.0198 | 0.885 |
| 135 | 15.97 | 0.0855 | 0.2072 | 0.4107 | 0.0107 | 0.730 |
| 136 | 16.19 | 0.1450 | 0.3085 | 0.5956 | 0.0029 | 0.511 |
| 137 | 16.47 | 0.1466 | 0.3334 | 0.6523 | 0.0249 | 0.444 |
| 138 | 16.48 | 0.1674 | 0.3895 | 0.7545 | 0.0050 | 0.403 |
| 139 | 16.56 | 0.1730 | 0.4019 | 0.7795 | 0.0073 | 0.389 |
| 140 | 16.61 | 0.1316 | 0.2925 | 0.5788 | 0.0128 | 0.521 |
| 141 | 16.78 | 0.1301 | 0.3002 | 0.5927 | 0.0095 | 0.514 |
| 142 | 16.87 | 0.1233 | 0.2772 | 0.5375 | 0.0076 | 0.559 |
| 143 | 17.48 | 0.1556 | 0.3195 | 0.6181 | 0.0622 | 0.417 |
| 144 | 17.59 | 0.1423 | 0.2960 | 0.5719 | 0.0041 | 0.530 |
| 145 | 18.30 | 0.1043 | 0.2233 | 0.4328 | 0.0235 | 0.645 |
| 146 | 18.40 | 0.1199 | 0.2460 | 0.4735 | 0.0144 | 0.611 |
| 147 | 18.44 | 0.1636 | 0.3142 | 0.5927 | 0.0420 | 0.447 |
| 148 | 18.63 | 0.0691 | 0.1638 | 0.3254 | 0.0022 | 0.959 |
| 149 | 18.73 | 0.0564 | 0.1413 | 0.2844 | 0.0000 | 1.13 |
| 150 | 18.88 | 0.0672 | 0.1936 | 0.4005 | 0.2451 | 0.363 |
| 151 | 22.07 | 0.3533 | 0.5546 | 0.9832 | 0.3592 | 0.174 |
| 152 | 22.31 | 0.2738 | 0.4372 | 0.7787 | 0.1004 | 0.296 |
| 153 | 22.50 | 0.1705 | 0.3063 | 0.5641 | 0.1409 | 0.356 |
| 154 | 22.61 | 0.1998 | 0.3815 | 0.7103 | 0.1115 | 0.323 |
| 155 | 22.78 | 0.2397 | 0.3876 | 0.6923 | 0.0276 | 0.383 |
| 156 | 22.99 | 0.0887 | 0.1934 | 0.3725 | 0.0008 | 0.820 |
| 157 | 23.17 | 0.1693 | 0.3080 | 0.5660 | 0.0105 | 0.500 |
| 158 | 23.27 | 0.0933 | 0.1906 | 0.3596 | 0.0238 | 0.742 |
| 159 | 23.34 | 0.0837 | 0.1752 | 0.3332 | 0.0106 | 0.857 |
| 160 | 23.39 | 0.2087 | 0.3527 | 0.6346 | 0.0279 | 0.418 |
| 161 | 23.56 | 0.0900 | 0.1678 | 0.3090 | 0.0193 | 0.851 |
| 162 | 23.77 | 0.0962 | 0.2071 | 0.3946 | 0.0180 | 0.707 |
| 163 | 23.90 | 0.0957 | 0.1979 | 0.3720 | 0.0067 | 0.778 |
| 164 | 23.99 | 0.1134 | 0.2315 | 0.4357 | 0.0062 | 0.670 |
| 165 | 24.35 | 0.1109 | 0.2302 | 0.4360 | 0.0098 | 0.663 |
| 166 | 24.42 | 0.1088 | 0.2234 | 0.4222 | 0.0195 | 0.655 |
| 167 | 24.53 | 0.1429 | 0.2690 | 0.4971 | 0.0244 | 0.542 |
| 168 | 24.59 | 0.1028 | 0.2160 | 0.4097 | 0.0227 | 0.667 |
| 169 | 24.92 | 0.1099 | 0.2099 | 0.3868 | 0.0000 | 0.758 |
| 170 | 25.41 | 0.1059 | 0.1962 | 0.3575 | 0.0053 | 0.790 |
| 171 | 25.86 | 0.1956 | 0.3235 | 0.5718 | 0.0067 | 0.482 |
| 172 | 26.16 | 0.1647 | 0.2782 | 0.4930 | 0.0437 | 0.494 |
| 173 | 26.24 | 0.1455 | 0.2269 | 0.3932 | 0.0238 | 0.635 |
| 174 | 26.46 | 0.1358 | 0.2324 | 0.4133 | 0.0206 | 0.629 |
| 175 | 26.77 | 0.0750 | 0.1316 | 0.2352 | 0.0073 | 1.15 |
| 176 | 26.82 | 0.0794 | 0.1462 | 0.2642 | 0.0166 | 0.978 |
| 177 | 27.06 | 0.0532 | 0.1015 | 0.1846 | 0.1775 | 0.571 |
| 178 | 27.14 | 0.0610 | 0.1124 | 0.2025 | the rule fails | none |
| 179 | 27.21 | 0.0527 | 0.1060 | 0.1954 | 0.0000 | 1.50 |
| 180 | 27.27 | 0.0621 | 0.1198 | 0.2185 | 0.0185 | 1.15 |

Over the whole mesh at 300 K, with the branches numbered by frequency and the means weighted by heat capacity:

| Branch | Mean THz | Heat capacity (kJ/(m³ K)) | Mean speed (km/s) | Mean width (THz) | Particle conductivity (mW/(m K)) |
| --- | --- | --- | --- | --- | --- |
| 1 | 0.60 | 12.3 | 0.538 | 0.1106 | 7.0 |
| 2 | 0.66 | 12.3 | 0.463 | 0.1138 | 6.3 |
| 3 | 0.71 | 12.3 | 0.359 | 0.0886 | 3.3 |
| 4 | 0.79 | 12.4 | 0.378 | 0.0715 | 3.8 |
| 5 | 0.88 | 12.4 | 0.520 | 0.0697 | 3.7 |
| 6 | 0.94 | 12.4 | 0.583 | 0.0687 | 4.6 |
| 7 | 1.00 | 12.4 | 0.569 | 0.0696 | 4.4 |
| 8 | 1.05 | 12.4 | 0.579 | 0.0594 | 4.8 |
| 9 | 1.09 | 12.4 | 0.610 | 0.0656 | 5.4 |
| 10 | 1.14 | 12.4 | 0.527 | 0.0757 | 4.0 |
| 11 | 1.17 | 12.4 | 0.495 | 0.0777 | 3.1 |
| 12 | 1.21 | 12.4 | 0.521 | 0.0843 | 3.5 |
| 13 | 1.25 | 12.4 | 0.498 | 0.0891 | 2.7 |
| 14 | 1.29 | 12.4 | 0.456 | 0.0990 | 2.1 |
| 15 | 1.33 | 12.4 | 0.508 | 0.0962 | 2.5 |
| 16 | 1.37 | 12.4 | 0.575 | 0.1058 | 2.6 |
| 17 | 1.42 | 12.3 | 0.566 | 0.1040 | 2.8 |
| 18 | 1.48 | 12.3 | 0.610 | 0.1068 | 2.9 |
| 19 | 1.54 | 12.3 | 0.576 | 0.1211 | 2.7 |
| 20 | 1.59 | 12.3 | 0.615 | 0.1197 | 2.6 |
| 21 | 1.65 | 12.3 | 0.552 | 0.1319 | 2.0 |
| 22 | 1.70 | 12.3 | 0.579 | 0.1290 | 2.2 |
| 23 | 1.75 | 12.3 | 0.540 | 0.1274 | 2.1 |
| 24 | 1.82 | 12.3 | 0.614 | 0.1265 | 2.6 |
| 25 | 1.90 | 12.3 | 0.574 | 0.1349 | 2.1 |
| 26 | 1.99 | 12.3 | 0.735 | 0.1406 | 3.4 |
| 27 | 2.09 | 12.3 | 0.785 | 0.1411 | 3.6 |
| 28 | 2.19 | 12.3 | 0.847 | 0.1193 | 5.3 |
| 29 | 2.38 | 12.3 | 1.175 | 0.1361 | 10.5 |
| 30 | 2.51 | 12.2 | 1.035 | 0.1409 | 6.7 |
| 31 | 2.75 | 12.2 | 0.831 | 0.1227 | 4.7 |
| 32 | 2.93 | 12.2 | 0.724 | 0.1199 | 3.4 |
| 33 | 3.02 | 12.2 | 0.653 | 0.1148 | 3.0 |
| 34 | 3.15 | 12.1 | 0.553 | 0.1046 | 2.6 |
| 35 | 3.22 | 12.1 | 0.433 | 0.0958 | 1.6 |
| 36 | 3.27 | 12.1 | 0.479 | 0.0965 | 2.0 |
| 37 | 3.32 | 12.1 | 0.524 | 0.0971 | 2.4 |
| 38 | 3.40 | 12.1 | 0.471 | 0.0870 | 2.1 |
| 39 | 3.48 | 12.1 | 0.488 | 0.0857 | 2.4 |
| 40 | 3.54 | 12.1 | 0.342 | 0.0721 | 2.1 |
| 41 | 3.59 | 12.1 | 0.280 | 0.0676 | 1.4 |
| 42 | 3.66 | 12.1 | 0.246 | 0.0571 | 1.0 |
| 43 | 3.71 | 12.0 | 0.326 | 0.0649 | 1.3 |
| 44 | 3.76 | 12.0 | 0.301 | 0.0622 | 1.3 |
| 45 | 3.81 | 12.0 | 0.365 | 0.0707 | 1.5 |
| 46 | 3.85 | 12.0 | 0.297 | 0.0833 | 0.8 |
| 47 | 3.88 | 12.0 | 0.313 | 0.0857 | 0.9 |
| 48 | 3.93 | 12.0 | 0.303 | 0.0857 | 0.8 |
| 49 | 3.98 | 12.0 | 0.284 | 0.0755 | 0.8 |
| 50 | 4.01 | 12.0 | 0.266 | 0.0759 | 0.8 |
| 51 | 4.05 | 12.0 | 0.256 | 0.0680 | 0.8 |
| 52 | 4.09 | 12.0 | 0.292 | 0.0836 | 0.9 |
| 53 | 4.14 | 12.0 | 0.324 | 0.0919 | 0.9 |
| 54 | 4.19 | 11.9 | 0.322 | 0.1062 | 0.7 |
| 55 | 4.26 | 11.9 | 0.306 | 0.1041 | 0.7 |
| 56 | 4.33 | 11.9 | 0.255 | 0.1046 | 0.5 |
| 57 | 4.39 | 11.9 | 0.267 | 0.0999 | 0.5 |
| 58 | 4.50 | 11.9 | 0.411 | 0.1165 | 1.1 |
| 59 | 4.56 | 11.9 | 0.411 | 0.1208 | 1.1 |
| 60 | 4.62 | 11.9 | 0.390 | 0.1383 | 0.9 |
| 61 | 4.71 | 11.8 | 0.457 | 0.1256 | 1.3 |
| 62 | 4.79 | 11.8 | 0.576 | 0.1418 | 1.8 |
| 63 | 4.88 | 11.8 | 0.485 | 0.1425 | 1.2 |
| 64 | 4.99 | 11.8 | 0.381 | 0.1419 | 0.8 |
| 65 | 5.06 | 11.7 | 0.426 | 0.1461 | 1.0 |
| 66 | 5.13 | 11.7 | 0.481 | 0.1364 | 1.3 |
| 67 | 5.21 | 11.7 | 0.402 | 0.1463 | 0.8 |
| 68 | 5.29 | 11.7 | 0.499 | 0.1618 | 1.1 |
| 69 | 5.36 | 11.7 | 0.471 | 0.1773 | 1.2 |
| 70 | 5.50 | 11.6 | 0.429 | 0.1710 | 1.0 |
| 71 | 5.58 | 11.6 | 0.501 | 0.1705 | 1.3 |
| 72 | 5.70 | 11.6 | 0.570 | 0.1632 | 1.7 |
| 73 | 5.84 | 11.5 | 0.554 | 0.1662 | 1.5 |
| 74 | 5.93 | 11.5 | 0.541 | 0.1698 | 1.4 |
| 75 | 6.02 | 11.5 | 0.654 | 0.1633 | 2.3 |
| 76 | 6.24 | 11.4 | 0.675 | 0.1545 | 2.3 |
| 77 | 6.35 | 11.4 | 0.643 | 0.1493 | 2.6 |
| 78 | 6.46 | 11.4 | 0.601 | 0.1463 | 2.3 |
| 79 | 6.64 | 11.3 | 0.364 | 0.1633 | 0.6 |
| 80 | 6.70 | 11.3 | 0.381 | 0.1566 | 0.7 |
| 81 | 6.76 | 11.3 | 0.304 | 0.1601 | 0.4 |
| 82 | 6.84 | 11.2 | 0.327 | 0.1640 | 0.6 |
| 83 | 6.91 | 11.2 | 0.342 | 0.1584 | 0.6 |
| 84 | 7.03 | 11.2 | 0.424 | 0.1645 | 0.8 |
| 85 | 7.11 | 11.1 | 0.570 | 0.1757 | 1.4 |
| 86 | 7.21 | 11.1 | 0.462 | 0.1783 | 0.9 |
| 87 | 7.31 | 11.1 | 0.493 | 0.1705 | 1.0 |
| 88 | 7.38 | 11.1 | 0.464 | 0.1710 | 0.9 |
| 89 | 7.50 | 11.0 | 0.380 | 0.1647 | 0.6 |
| 90 | 7.59 | 11.0 | 0.350 | 0.1770 | 0.5 |
| 91 | 7.68 | 11.0 | 0.373 | 0.1757 | 0.5 |
| 92 | 7.79 | 10.9 | 0.409 | 0.1793 | 0.7 |
| 93 | 7.87 | 10.9 | 0.321 | 0.1979 | 0.4 |
| 94 | 8.00 | 10.8 | 0.386 | 0.1897 | 0.6 |
| 95 | 8.15 | 10.8 | 0.374 | 0.1657 | 0.7 |
| 96 | 8.43 | 10.7 | 0.297 | 0.1472 | 0.4 |
| 97 | 8.55 | 10.6 | 0.370 | 0.1650 | 0.6 |
| 98 | 8.63 | 10.6 | 0.337 | 0.1741 | 0.5 |
| 99 | 8.72 | 10.6 | 0.447 | 0.1692 | 1.0 |
| 100 | 8.83 | 10.5 | 0.338 | 0.1750 | 0.5 |
| 101 | 8.92 | 10.5 | 0.294 | 0.1799 | 0.3 |
| 102 | 9.01 | 10.5 | 0.304 | 0.1804 | 0.3 |
| 103 | 9.35 | 10.3 | 0.266 | 0.2231 | 0.2 |
| 104 | 9.44 | 10.3 | 0.167 | 0.2307 | 0.1 |
| 105 | 9.54 | 10.3 | 0.096 | 0.2588 | 0.0 |
| 106 | 9.63 | 10.2 | 0.101 | 0.2266 | 0.0 |
| 107 | 9.73 | 10.2 | 0.192 | 0.2197 | 0.1 |
| 108 | 9.89 | 10.1 | 0.339 | 0.2244 | 0.4 |
| 109 | 10.44 | 9.9 | 0.421 | 0.3242 | 0.5 |
| 110 | 10.59 | 9.8 | 0.503 | 0.2925 | 0.7 |
| 111 | 10.88 | 9.7 | 0.401 | 0.3707 | 0.3 |
| 112 | 11.02 | 9.6 | 0.340 | 0.4831 | 0.2 |
| 113 | 11.16 | 9.6 | 0.267 | 0.3777 | 0.1 |
| 114 | 11.61 | 9.4 | 0.588 | 0.5048 | 0.5 |
| 115 | 11.96 | 9.2 | 0.873 | 0.3655 | 1.6 |
| 116 | 12.02 | 9.2 | 0.817 | 0.3636 | 1.4 |
| 117 | 12.24 | 9.1 | 0.395 | 0.3637 | 0.3 |
| 118 | 12.31 | 9.1 | 0.362 | 0.4276 | 0.2 |
| 119 | 12.48 | 9.0 | 0.153 | 0.3507 | 0.1 |
| 120 | 12.54 | 9.0 | 0.210 | 0.3537 | 0.1 |
| 121 | 12.76 | 8.9 | 0.262 | 0.4164 | 0.1 |
| 122 | 12.91 | 8.8 | 0.104 | 0.4698 | 0.0 |
| 123 | 12.94 | 8.8 | 0.112 | 0.4528 | 0.0 |
| 124 | 13.22 | 8.7 | 0.644 | 0.4439 | 0.7 |
| 125 | 13.33 | 8.6 | 0.570 | 0.4390 | 0.8 |
| 126 | 13.39 | 8.6 | 0.537 | 0.4690 | 0.6 |
| 127 | 15.49 | 7.6 | 0.996 | 0.4101 | 1.5 |
| 128 | 15.59 | 7.6 | 1.070 | 0.3780 | 1.8 |
| 129 | 15.66 | 7.5 | 1.106 | 0.4018 | 1.8 |
| 130 | 15.84 | 7.5 | 0.761 | 0.4916 | 1.2 |
| 131 | 16.00 | 7.4 | 0.900 | 0.3088 | 1.2 |
| 132 | 16.05 | 7.4 | 0.876 | 0.3738 | 1.2 |
| 133 | 16.17 | 7.3 | 0.879 | 0.3395 | 1.1 |
| 134 | 16.28 | 7.2 | 0.844 | 0.3338 | 1.1 |
| 135 | 16.39 | 7.2 | 1.015 | 0.2975 | 1.5 |
| 136 | 16.54 | 7.1 | 0.811 | 0.3180 | 1.1 |
| 137 | 16.69 | 7.1 | 0.542 | 0.3260 | 0.5 |
| 138 | 16.87 | 7.0 | 0.646 | 0.3319 | 0.7 |
| 139 | 16.98 | 6.9 | 0.730 | 0.3259 | 0.7 |
| 140 | 17.05 | 6.9 | 0.642 | 0.3384 | 0.6 |
| 141 | 17.16 | 6.9 | 0.685 | 0.3231 | 0.8 |
| 142 | 17.29 | 6.8 | 0.669 | 0.3097 | 0.7 |
| 143 | 17.48 | 6.7 | 0.435 | 0.3402 | 0.3 |
| 144 | 17.61 | 6.7 | 0.331 | 0.3470 | 0.2 |
| 145 | 18.02 | 6.5 | 0.775 | 0.3227 | 0.8 |
| 146 | 18.08 | 6.4 | 0.736 | 0.3432 | 0.7 |
| 147 | 18.28 | 6.4 | 0.438 | 0.3535 | 0.3 |
| 148 | 18.39 | 6.3 | 0.571 | 0.2389 | 0.5 |
| 149 | 18.55 | 6.2 | 0.408 | 0.2238 | 0.3 |
| 150 | 18.86 | 6.1 | 0.128 | 0.3157 | 0.0 |
| 151 | 22.07 | 4.8 | 0.142 | 1.0394 | 0.0 |
| 152 | 22.28 | 4.7 | 0.171 | 0.4046 | 0.0 |
| 153 | 22.44 | 4.7 | 0.102 | 0.4364 | 0.0 |
| 154 | 22.61 | 4.6 | 0.172 | 0.4280 | 0.0 |
| 155 | 22.68 | 4.6 | 0.166 | 0.4740 | 0.0 |
| 156 | 22.83 | 4.5 | 0.251 | 0.3558 | 0.1 |
| 157 | 23.11 | 4.4 | 0.333 | 0.3576 | 0.1 |
| 158 | 23.27 | 4.4 | 0.195 | 0.3046 | 0.0 |
| 159 | 23.35 | 4.3 | 0.202 | 0.3034 | 0.1 |
| 160 | 23.47 | 4.3 | 0.432 | 0.2192 | 0.3 |
| 161 | 23.54 | 4.3 | 0.379 | 0.2200 | 0.2 |
| 162 | 23.61 | 4.2 | 0.478 | 0.2205 | 0.3 |
| 163 | 23.82 | 4.2 | 0.209 | 0.2494 | 0.1 |
| 164 | 23.89 | 4.1 | 0.330 | 0.3921 | 0.1 |
| 165 | 24.12 | 4.1 | 0.541 | 0.2529 | 0.3 |
| 166 | 24.24 | 4.0 | 0.480 | 0.2459 | 0.3 |
| 167 | 24.44 | 4.0 | 0.234 | 0.2762 | 0.0 |
| 168 | 24.51 | 3.9 | 0.248 | 0.2986 | 0.1 |
| 169 | 25.44 | 3.6 | 0.766 | 0.2641 | 0.6 |
| 170 | 25.75 | 3.5 | 0.599 | 0.3592 | 0.4 |
| 171 | 26.01 | 3.5 | 0.380 | 0.4630 | 0.1 |
| 172 | 26.17 | 3.4 | 0.176 | 0.2986 | 0.0 |
| 173 | 26.24 | 3.4 | 0.219 | 0.2701 | 0.1 |
| 174 | 26.35 | 3.4 | 0.217 | 0.2425 | 0.0 |
| 175 | 26.65 | 3.3 | 0.201 | 0.2062 | 0.0 |
| 176 | 26.71 | 3.2 | 0.271 | 0.2007 | 0.1 |
| 177 | 27.04 | 3.2 | 0.050 | 0.4791 | 0.0 |
| 178 | 27.13 | 3.1 | 0.040 | the rule fails | 0.0 |
| 179 | 27.27 | 3.1 | 0.082 | 0.3944 | 0.0 |
| 180 | 27.32 | 3.1 | 0.086 | 0.4556 | 0.0 |

The heat capacity comes to 1.71 MJ/(m³ K), and the last column to 0.236 W/(m K). The mean mode moves at 0.47 km/s and has a width of 0.19 THz, against a mean spacing between branches of 27.36/180 = 0.15 THz. Weighted by the particle conductivity, the median speed is 0.85 km/s, the median lifetime 1.4 ps and the median mean free path 1.2 nm.

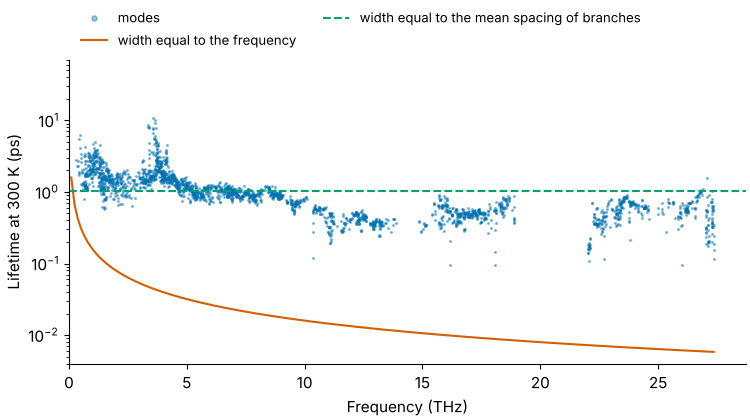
The lifetimes at 300 K of 2,500 modes of S8, picked at random from the mesh's distinct wave vectors. Modes below the dashed line overlap their neighbours, as do some above it where branches crowd. Below the solid line a mode would hardly oscillate, and none of those drawn lies there. The short lifetimes in flat branches from 27.1 THz up are probably artefacts of the rule for isotopes, which fails there.

#### The conductivity

Conductivities are in W/(m K). x, y and z are the Cartesian axes in which the conventional cell's unit vectors are a = (1.000, −0.001, 0.000), b = (−0.001, −1.000, 0.001), c = (−0.001, −0.210, −0.978).

| T (K) | xx | yy | zz | yz | xz | xy | Mean as particles | Mean between branches | Mean in total | Width ÷ frequency, capped at 100%, mean by heat capacity |
| --- | --- | --- | --- | --- | --- | --- | --- | --- | --- | --- |
| 50 | 1.420 | 0.688 | 0.542 | −0.169 | 0.031 | −0.089 | 0.819 | 0.065 | 0.883 | 0.9% |
| 100 | 0.997 | 0.624 | 0.511 | −0.166 | 0.021 | −0.044 | 0.547 | 0.163 | 0.710 | 1.5% |
| 150 | 0.841 | 0.584 | 0.499 | −0.158 | 0.016 | −0.028 | 0.407 | 0.234 | 0.641 | 2.0% |
| 200 | 0.771 | 0.563 | 0.494 | −0.153 | 0.013 | −0.021 | 0.327 | 0.283 | 0.609 | 2.5% |
| 300 | 0.701 | 0.544 | 0.494 | −0.148 | 0.010 | −0.013 | 0.236 | 0.344 | 0.580 | 3.6% |
| 400 | 0.660 | 0.537 | 0.497 | −0.145 | 0.008 | −0.009 | 0.185 | 0.380 | 0.565 | 4.6% |
| 500 | 0.632 | 0.535 | 0.499 | −0.141 | 0.007 | −0.007 | 0.152 | 0.404 | 0.555 | 5.6% |
| 600 | 0.612 | 0.534 | 0.501 | −0.138 | 0.006 | −0.005 | 0.128 | 0.421 | 0.549 | 6.6% |
| 750 | 0.591 | 0.534 | 0.504 | −0.132 | 0.005 | −0.003 | 0.104 | 0.439 | 0.543 | 8.1% |
| 900 | 0.578 | 0.536 | 0.507 | −0.126 | 0.004 | −0.002 | 0.087 | 0.453 | 0.541 | 9.6% |

At 300 K the principal values are 0.369, 0.663 and 0.708, and the terms between branches give 59% of the mean. From 300 to 600 K the mean goes as T to the power −0.08, where particles with a classical heat capacity would give −1. The value at 50 K hangs on few modes, and is the least sure.

With the heat capacity C, the mean conductivity gives the diffusivity κ/C, which sets how fast a change of temperature spreads, and the effusivity √(κC), which sets how much heat a surface takes up.

| T (K) | κ (W/(m K)) | C (MJ/(m³ K)) | Diffusivity (mm²/s) | Effusivity (W √s/(m² K)) |
| --- | --- | --- | --- | --- |
| 100 | 0.710 | 0.922 | 0.770 | 810 |
| 300 | 0.580 | 1.71 | 0.339 | 1000 |
| 600 | 0.549 | 2.05 | 0.267 | 1060 |

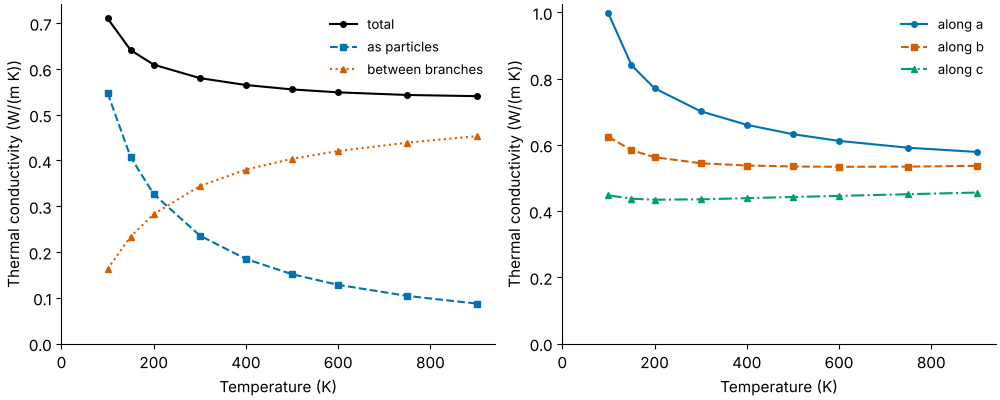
The lattice's thermal conductivity of S8, from the first run (on a mesh, with Lorentzian lines), as the mean over directions with its two parts (left), and in total along the conventional cell's axes (right).

#### Which phonons carry it

| Frequency (THz) | Particle conductivity at 300 K (mW/(m K)) |
| --- | --- |
| 0.00 to 1.37 | 63.5 |
| 1.37 to 2.74 | 51.6 |
| 2.74 to 4.10 | 38.2 |
| 4.10 to 5.47 | 18.3 |
| 5.47 to 6.84 | 17.8 |
| 6.84 to 8.21 | 9.8 |
| 8.21 to 9.58 | 4.1 |
| 9.58 to 10.94 | 1.9 |
| 10.94 to 12.31 | 4.3 |
| 12.31 to 13.68 | 2.5 |
| 13.68 to 15.05 | 0.5 |
| 15.05 to 16.42 | 10.3 |
| 16.42 to 17.78 | 7.3 |
| 17.78 to 19.15 | 2.6 |
| 19.15 to 20.52 | 0.0 |
| 20.52 to 21.89 | 0.0 |
| 21.89 to 23.26 | 0.2 |
| 23.26 to 24.63 | 1.6 |
| 24.63 to 25.99 | 1.0 |
| 25.99 to 27.36 | 0.3 |

| Mean free path up to (nm) | Share of the particle conductivity |
| --- | --- |
| 0.12 | 0.3% |
| 0.24 | 2.0% |
| 0.48 | 10.8% |
| 0.96 | 41.0% |
| 1.9 | 73.4% |
| 3.9 | 90.4% |
| 7.7 | 96.1% |

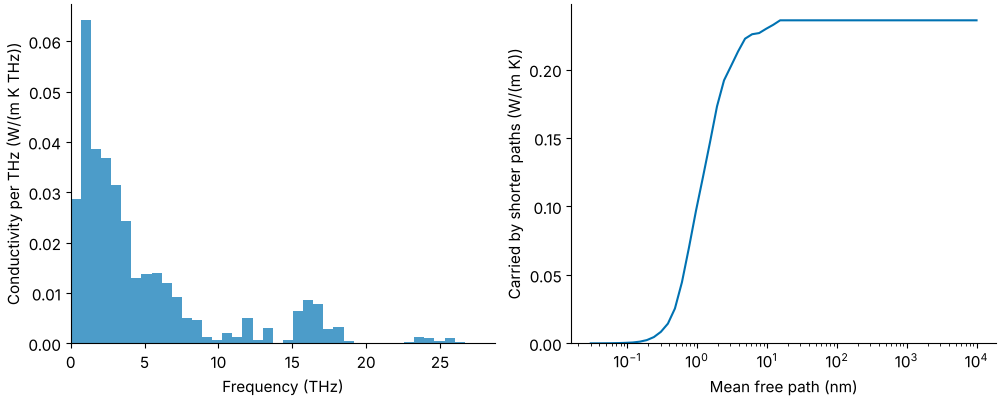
Which phonons of S8 carry the particle part of the conductivity at 300 K, by frequency (left) and accumulated over mean free path (right). Half of it comes from under 2.8 THz, and half from paths shorter than 1.2 nm.

Walls a distance L apart add a rate of about v/L to each mode. This is the mean conductivity with them, taking the terms between branches as unchanged, beside that of an isotopically pure crystal.

| T (K) | Large crystal | L = 10 nm | L = 30 nm | L = 100 nm | L = 1,000 nm | No isotopes |
| --- | --- | --- | --- | --- | --- | --- |
| 100 | 0.710 | 0.521 | 0.620 | 0.677 | 0.707 | 0.717 |
| 300 | 0.580 | 0.548 | 0.567 | 0.576 | 0.580 | 0.582 |
| 600 | 0.549 | 0.540 | 0.545 | 0.548 | 0.549 | 0.550 |

#### Convergence

At 300 K, as means over directions in W/(m K):

| Run | Wave vectors | Range of the constants (Å) | As particles | Between branches | Total |
| --- | --- | --- | --- | --- | --- |
| Main | 108 | 5.97 | 0.236 | 0.344 | 0.580 |
| Coarser mesh | 21 | 5.97 | 0.230 | 0.339 | 0.569 |
| Coarser mesh and shorter range | 21 | 4.90 | 0.312 | 0.326 | 0.638 |

The bar below also uses the test against r²SCAN+rVV10 that was made for the thermal expansion, in which the potential's harmonic forces were 0.99 times DFT's, and its anharmonic ones 1.00 times.

The runs' differences give an error bar on the mean at 300 K. Where the finer mesh gives more, what a mesh misses is taken to go as its spacing. The particle part goes as the harmonic constants to the power 3.5, over the square of the cubic ones, and the coherence roughly as the root of the harmonic ones. Scaling each set to match DFT's forces gives the last two rows.

| Source | Arithmetic | Change (W/(m K)) |
| --- | --- | --- |
| Mesh, carried on to an endless one | (0.580 − 0.569)/(∛(108/21) − 1) | 0.015 |
| Range of the constants | 0.638 − 0.569 | 0.069 |
| The potential against DFT, in the particle part | 0.236 × (1.00²/0.99^3.5 − 1) | 0.008 |
| The potential against DFT, in the coherence | 0.344 × (1/√0.99 − 1) | 0.002 |

The root of the sum of their squares is 0.071 W/(m K).

A finite mesh misses the longest sound waves, and relaxation times treat collisions that keep the crystal momentum as if they resisted the flow. Both tend to make the value too low, and leaving out four-phonon scattering and defects makes it too high.

### The polymorph's values

At 300 K the mean is 0.58 ± 0.07 W/(m K). That bar is the mean's alone, and covers the mesh and the range of the third-order constants, and the potential's difference from DFT. It doesn't cover the harmonic supercell's size, four-phonon scattering, the shift of frequencies with temperature or defects, which may matter more.

At 300 K S8 conducts 0.701, 0.544 and 0.436 W/(m K) along its conventional axes a, b and c. Half of its particle part comes from mean free paths under 1.2 nm, and grains of 30 nm would bring the mean down to 0.567 W/(m K).

This is the lattice's part alone. If it is a metal, as in the DFT that relaxed it, the electrons carry heat too and scatter the phonons, and both are left out. For these phonons DFT's structure of S8 was relaxed afresh in PET-MAD, which changed it by 1.2% in volume and up to 0.31 Å in an atom's place. The phonons are those of the result, which can differ from the search's structure too. No separate long-range electric term is added to the phonons, so the splitting of longitudinal from transverse optical modes is missing at Γ and rough near it. The values are for a perfect crystal, and assume that the phase survives at each temperature.

The mesh misses the longest sound waves, which its part of the bar doesn't cover. In other structures that left the conductivity too low as a rule, most of all when cold. The Lorentzian lines also overstate the terms between branches, by up to 4% of the mean at 300 K in a rough test with damped oscillators, and by more when hot.

## Powder patterns and thermal motion of polymorph S8

DFT here is VASP in r²SCAN+rVV10.

The potential here is PET-MAD (pet-mad-s v1.6.0), an open one that learned r²SCAN and covers these elements. It has no spin–orbit coupling, and no bar covers that. Po is given a mass of 208.98, and the heat and damage of radioactive decay are left out.

A powder pattern is how a laboratory would recognise the phase. The lines' places follow from the cell by Bragg's law, λ = 2d sin θ, and their strengths from the structure factor F = Σ f·exp(−2π² g·U·g)·exp(2πi g·r), summed over the atoms. Here g is the reciprocal vector of length 1/d, r an atom's place, U its tensor of mean square displacements, and f its scattering strength. For X-rays f starts at the atomic number and falls with sin θ/λ, and for neutrons it's a fixed length, which doesn't grow with the atomic number. Both come from standard tables for neutral, natural atoms. The wavelength is set to λ = 1.5406 Å (copper Kα₁) throughout.

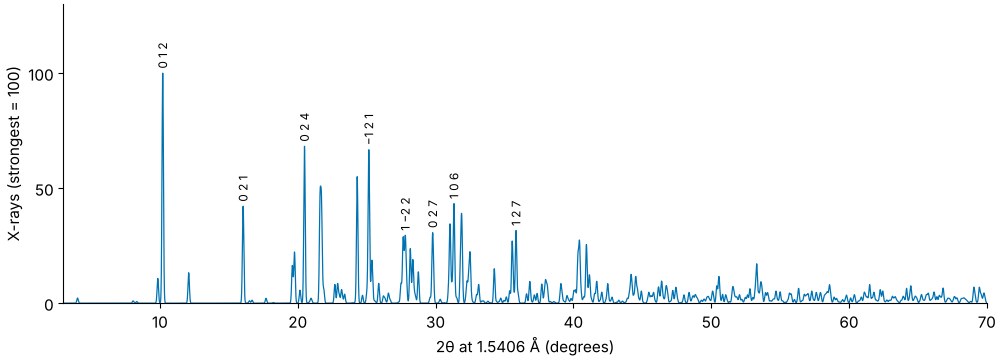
The calculated powder pattern of S8, for X-rays. Lines are given a full width of 0.12°, and some strong peaks are labelled, in the conventional cell of S8, by the reflection that adds the most at their top.

### Polymorph S8

DFT's static cell, in P1, has a = 4.561, b = 10.996 and c = 22.435 Å, with α = 77.8°, β = 89.9° and γ = 89.8°. The thermal strain comes from PET-MAD's phonons in twelve strained cells. To first order it is the elastic compliance times Σ E·γ/V, where E is a mode's energy with its zero-point part, γ its Grüneisen tensor and V the volume. At 300 K that gives 1.00%, 0.50% and 0.05% along a, b and c. The cell then has a = 4.607, b = 11.051 and c = 22.447 Å, with α = 77.9°, β = 90.5° and γ = 90.0°, which is 1.6% larger in volume. The fractional coordinates are left as DFT's.

#### Thermal motion

An atom of mass m has U = Σ E·e·e*/(m·ω²), averaged over the mesh's wave vectors and summed over the branches, where E is a mode's energy with its zero-point part and e the atom's part of its eigenvector. These come from PET-MAD's harmonic phonons, on a mesh of 14×6×4. A finite mesh misses a little of the longest waves' motion. At 300 K the distinct sites have the following, in Å², with B = 8π²U for the mean.

| Element and Wyckoff letter | x | y | z | Least U | Middle | Greatest | Mean U | B |
| --- | --- | --- | --- | --- | --- | --- | --- | --- |
| O a | 0.3714 | 0.8819 | 0.9474 | 0.0093 | 0.0124 | 0.0230 | 0.0149 | 1.18 |
| O a | 0.8408 | 0.5288 | 0.0088 | 0.0083 | 0.0137 | 0.0285 | 0.0168 | 1.33 |
| O a | 0.8641 | 0.5050 | 0.8805 | 0.0088 | 0.0143 | 0.0263 | 0.0165 | 1.30 |
| O a | 0.6828 | 0.3353 | 0.1866 | 0.0113 | 0.0140 | 0.0281 | 0.0178 | 1.40 |
| O a | 0.3401 | 0.8327 | 0.8233 | 0.0094 | 0.0138 | 0.0288 | 0.0174 | 1.37 |
| O a | 0.2521 | 0.4051 | 0.0923 | 0.0095 | 0.0150 | 0.0213 | 0.0153 | 1.21 |
| O a | 0.7538 | 0.2712 | 0.0674 | 0.0113 | 0.0153 | 0.0207 | 0.0157 | 1.24 |
| O a | 0.8906 | 0.7509 | 0.9083 | 0.0081 | 0.0094 | 0.0246 | 0.0140 | 1.11 |
| O a | 0.1920 | 0.3271 | 0.9765 | 0.0108 | 0.0130 | 0.0284 | 0.0174 | 1.37 |
| O a | 0.3898 | 0.6253 | 0.9278 | 0.0082 | 0.0097 | 0.0297 | 0.0159 | 1.25 |
| O a | 0.6860 | 0.2649 | 0.8951 | 0.0096 | 0.0108 | 0.0264 | 0.0156 | 1.23 |
| O a | 0.6659 | 0.5324 | 0.2478 | 0.0095 | 0.0112 | 0.0289 | 0.0165 | 1.31 |
| O a | 0.3515 | 0.5154 | 0.6119 | 0.0093 | 0.0145 | 0.0248 | 0.0162 | 1.28 |
| O a | 0.8369 | 0.1808 | 0.6700 | 0.0101 | 0.0133 | 0.0311 | 0.0182 | 1.44 |
| O a | 0.8558 | 0.1354 | 0.5454 | 0.0089 | 0.0145 | 0.0250 | 0.0161 | 1.27 |
| O a | 0.7057 | 0.0412 | 0.8435 | 0.0109 | 0.0140 | 0.0291 | 0.0180 | 1.42 |
| O a | 0.3333 | 0.4744 | 0.4864 | 0.0103 | 0.0141 | 0.0303 | 0.0182 | 1.44 |
| O a | 0.2737 | 0.0811 | 0.7505 | 0.0124 | 0.0149 | 0.0201 | 0.0158 | 1.25 |
| O a | 0.7770 | 0.9305 | 0.7401 | 0.0111 | 0.0151 | 0.0220 | 0.0161 | 1.27 |
| O a | 0.8725 | 0.3901 | 0.5668 | 0.0085 | 0.0094 | 0.0287 | 0.0155 | 1.23 |
| O a | 0.1945 | 0.9696 | 0.6458 | 0.0103 | 0.0138 | 0.0272 | 0.0171 | 1.35 |
| O a | 0.3737 | 0.2626 | 0.5887 | 0.0085 | 0.0094 | 0.0307 | 0.0162 | 1.28 |
| O a | 0.6786 | 0.8900 | 0.5731 | 0.0097 | 0.0109 | 0.0271 | 0.0159 | 1.25 |
| O a | 0.1814 | 0.1318 | 0.9114 | 0.0090 | 0.0115 | 0.0279 | 0.0162 | 1.28 |
| O a | 0.3603 | 0.1539 | 0.2794 | 0.0095 | 0.0131 | 0.0278 | 0.0168 | 1.33 |
| O a | 0.8488 | 0.8312 | 0.3303 | 0.0099 | 0.0116 | 0.0280 | 0.0165 | 1.30 |
| O a | 0.8785 | 0.7756 | 0.2086 | 0.0090 | 0.0111 | 0.0262 | 0.0154 | 1.22 |
| O a | 0.6916 | 0.6824 | 0.5125 | 0.0114 | 0.0137 | 0.0294 | 0.0182 | 1.43 |
| O a | 0.3429 | 0.1439 | 0.1505 | 0.0092 | 0.0128 | 0.0257 | 0.0159 | 1.26 |
| O a | 0.2631 | 0.7274 | 0.4193 | 0.0125 | 0.0159 | 0.0209 | 0.0164 | 1.30 |
| O a | 0.7590 | 0.5814 | 0.4045 | 0.0107 | 0.0166 | 0.0206 | 0.0160 | 1.26 |
| O a | 0.8215 | 0.0366 | 0.2236 | 0.0080 | 0.0109 | 0.0295 | 0.0161 | 1.27 |
| O a | 0.2028 | 0.6257 | 0.3127 | 0.0106 | 0.0144 | 0.0265 | 0.0172 | 1.36 |
| O a | 0.3246 | 0.9131 | 0.2471 | 0.0078 | 0.0107 | 0.0263 | 0.0149 | 1.18 |
| O a | 0.1700 | 0.3931 | 0.2715 | 0.0093 | 0.0112 | 0.0279 | 0.0161 | 1.27 |
| O a | 0.1775 | 0.7612 | 0.5844 | 0.0094 | 0.0113 | 0.0273 | 0.0160 | 1.26 |
| Ge a | 0.0120 | 0.3837 | 0.0341 | 0.0072 | 0.0101 | 0.0139 | 0.0104 | 0.82 |
| Ge a | 0.7693 | 0.5949 | 0.9318 | 0.0062 | 0.0102 | 0.0120 | 0.0095 | 0.75 |
| Ge a | 0.5082 | 0.2905 | 0.1252 | 0.0075 | 0.0106 | 0.0134 | 0.0105 | 0.83 |
| Ge a | 0.2711 | 0.7801 | 0.9015 | 0.0070 | 0.0089 | 0.0121 | 0.0093 | 0.74 |
| Ge a | 0.0221 | 0.0409 | 0.6986 | 0.0084 | 0.0098 | 0.0139 | 0.0107 | 0.84 |
| Ge a | 0.7548 | 0.2344 | 0.5919 | 0.0068 | 0.0099 | 0.0128 | 0.0098 | 0.78 |
| Ge a | 0.5218 | 0.9716 | 0.7908 | 0.0084 | 0.0102 | 0.0142 | 0.0110 | 0.87 |
| Ge a | 0.2527 | 0.4185 | 0.5645 | 0.0071 | 0.0093 | 0.0127 | 0.0097 | 0.77 |
| Ge a | 0.0126 | 0.6897 | 0.3669 | 0.0083 | 0.0099 | 0.0146 | 0.0109 | 0.86 |
| Ge a | 0.9423 | 0.8846 | 0.2527 | 0.0070 | 0.0102 | 0.0110 | 0.0094 | 0.74 |
| Ge a | 0.5121 | 0.6160 | 0.4591 | 0.0082 | 0.0108 | 0.0151 | 0.0114 | 0.90 |
| Ge a | 0.4413 | 0.0688 | 0.2250 | 0.0064 | 0.0113 | 0.0119 | 0.0099 | 0.78 |
| Po a | 0.5809 | 0.3236 | 0.2786 | 0.0091 | 0.0108 | 0.0127 | 0.0109 | 0.86 |
| Po a | 0.0984 | 0.3383 | 0.8831 | 0.0088 | 0.0097 | 0.0125 | 0.0103 | 0.81 |
| Po a | 0.9469 | 0.8328 | 0.0393 | 0.0124 | 0.0137 | 0.0282 | 0.0181 | 1.43 |
| Po a | 0.4190 | 0.5939 | 0.7567 | 0.0159 | 0.0187 | 0.0573 | 0.0306 | 2.42 |
| Po a | 0.5967 | 0.0715 | 0.9271 | 0.0089 | 0.0099 | 0.0127 | 0.0105 | 0.83 |
| Po a | 0.0925 | 0.9578 | 0.5570 | 0.0090 | 0.0097 | 0.0127 | 0.0105 | 0.83 |
| Po a | 0.9188 | 0.4387 | 0.7306 | 0.0168 | 0.0181 | 0.0440 | 0.0263 | 2.08 |
| Po a | 0.4148 | 0.2120 | 0.4335 | 0.0159 | 0.0168 | 0.0594 | 0.0307 | 2.42 |
| Po a | 0.5836 | 0.6902 | 0.6016 | 0.0089 | 0.0099 | 0.0127 | 0.0105 | 0.83 |
| Po a | 0.0896 | 0.5845 | 0.2318 | 0.0091 | 0.0101 | 0.0135 | 0.0109 | 0.86 |
| Po a | 0.9195 | 0.0652 | 0.3978 | 0.0163 | 0.0178 | 0.0535 | 0.0292 | 2.31 |
| Po a | 0.4527 | 0.8291 | 0.1242 | 0.0125 | 0.0149 | 0.0216 | 0.0163 | 1.29 |

| T (K) | Mean U of O | Mean U of Ge | Mean U of Po |
| --- | --- | --- | --- |
| 0 | 0.0041 | 0.0016 | 0.0015 |
| 100 | 0.0069 | 0.0038 | 0.0061 |
| 200 | 0.0115 | 0.0069 | 0.0120 |
| 300 | 0.0164 | 0.0102 | 0.0179 |
| 400 | 0.0214 | 0.0135 | 0.0238 |
| 600 | 0.0316 | 0.0201 | 0.0357 |
| 900 | 0.0470 | 0.0301 | 0.0535 |

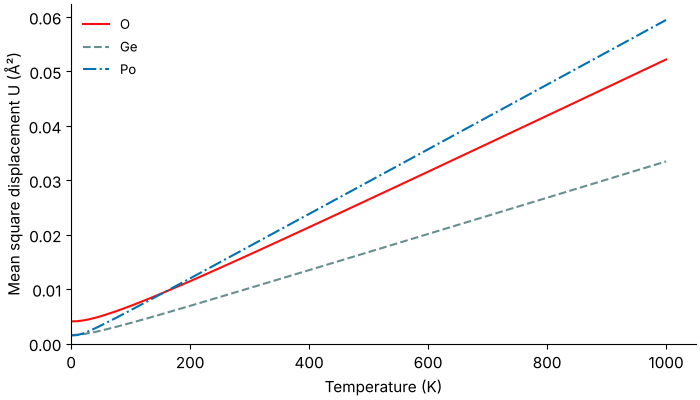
The harmonic mean square displacement along one direction in S8, averaged over directions and over each element's atoms. What remains at 0 K is zero-point motion.

#### The strongest X-ray line, worked through

For 0 1 2, d = 8.6613 Å, so 2θ = 10.20° and sin θ/λ = 0.0577 per Å. Each element's sum is over its atoms in the calculated cell of 60, and holds their phases and thermal factors.

| Element | f (electrons) | Sum, real part | Imaginary part |
| --- | --- | --- | --- |
| O | 7.73 | −11.478 | 0.964 |
| Ge | 31.07 | −11.046 | 0.815 |
| Po | 82.27 | 9.863 | −0.719 |

Adding f times each sum gives |F| = 380.5 electrons. The line's strength is |F|² times the number of equivalent reflections, 2, times the Lorentz and polarisation factor (1 + cos²2θ)/(sin²θ·cos θ) = 249.9.

#### Lines

From 2θ = 3.1° to 70°, 305 distinct reflections reach 1% of the strongest for X-rays. These are the 150 strongest. Reflections that overlap are listed apart.

| h k l | d (Å) | 2θ (°) | Equivalents | X-ray F (electrons) | X-ray strength (strongest = 100) |
| --- | --- | --- | --- | --- | --- |
| 0 1 −1 | 8.9751 | 9.85 | 2 | 120.4 | 10.8 |
| 0 1 2 | 8.6613 | 10.20 | 2 | 380.5 | 100.0 |
| 0 0 3 | 7.3151 | 12.09 | 2 | 164.2 | 13.2 |
| 0 2 1 | 5.5215 | 16.04 | 2 | 389.1 | 41.8 |
| 0 1 −4 | 4.5233 | 19.61 | 2 | 297.5 | 16.2 |
| 0 2 −2 | 4.4876 | 19.77 | 2 | 349.7 | 22.0 |
| 0 1 5 | 4.4013 | 20.16 | 2 | 177.3 | 5.4 |
| 0 2 4 | 4.3307 | 20.49 | 2 | 639.7 | 68.2 |
| 1 1 −1 | 4.1074 | 21.62 | 2 | 529.6 | 41.8 |
| 1 −1 1 | 4.0889 | 21.72 | 2 | 512.4 | 38.8 |
| −1 1 2 | 4.0772 | 21.78 | 2 | 197.5 | 5.7 |
| 1 1 2 | 4.0568 | 21.89 | 2 | 198.7 | 5.7 |
| 1 0 −3 | 3.9149 | 22.70 | 2 | 245.6 | 8.1 |
| 1 0 3 | 3.8810 | 22.90 | 2 | 251.1 | 8.3 |
| 1 1 −2 | 3.8609 | 23.02 | 2 | 159.7 | 3.3 |
| 1 −1 2 | 3.8347 | 23.18 | 2 | 203.9 | 5.4 |
| 0 1 −5 | 3.7978 | 23.40 | 2 | 174.8 | 3.9 |
| 0 0 6 | 3.6575 | 24.32 | 2 | 685.2 | 54.8 |
| 0 3 0 | 3.6014 | 24.70 | 2 | 173.6 | 3.4 |
| 1 1 −3 | 3.5568 | 25.02 | 2 | 191.2 | 4.0 |
| −1 2 1 | 3.5378 | 25.15 | 2 | 545.4 | 32.3 |
| 1 2 1 | 3.5363 | 25.16 | 2 | 523.6 | 29.8 |
| 1 −1 3 | 3.5279 | 25.22 | 2 | 220.2 | 5.2 |
| 1 2 0 | 3.5084 | 25.37 | 2 | 334.3 | 11.9 |
| 1 −2 0 | 3.5017 | 25.42 | 2 | 257.6 | 7.1 |
| 0 3 −1 | 3.4403 | 25.88 | 2 | 289.9 | 8.6 |
| 1 2 −1 | 3.3968 | 26.21 | 2 | 171.7 | 2.9 |
| −1 2 3 | 3.3512 | 26.58 | 2 | 175.3 | 3.0 |
| 1 1 −4 | 3.2416 | 27.49 | 2 | 303.7 | 8.3 |
| 0 3 −2 | 3.2269 | 27.62 | 2 | 232.4 | 4.8 |
| 1 2 −2 | 3.2233 | 27.65 | 2 | 505.1 | 22.7 |
| 1 −1 4 | 3.2134 | 27.74 | 2 | 306.4 | 8.3 |
| 1 −2 2 | 3.2055 | 27.81 | 2 | 522.2 | 24.0 |
| −1 1 5 | 3.1964 | 27.89 | 2 | 265.4 | 6.2 |
| 1 1 5 | 3.1682 | 28.14 | 2 | 273.3 | 6.4 |
| −1 2 4 | 3.1648 | 28.17 | 2 | 454.0 | 17.6 |
| 1 2 4 | 3.1457 | 28.35 | 2 | 465.6 | 18.3 |
| 0 0 7 | 3.1350 | 28.45 | 2 | 218.1 | 4.0 |
| 0 3 5 | 3.1244 | 28.55 | 2 | 181.5 | 2.7 |
| 0 2 −5 | 3.1025 | 28.75 | 2 | 407.9 | 13.6 |
| 0 2 7 | 2.9986 | 29.77 | 2 | 508.6 | 19.7 |
| 1 −2 3 | 2.9956 | 29.80 | 2 | 269.1 | 5.5 |
| 0 3 −3 | 2.9917 | 29.84 | 2 | 389.3 | 11.5 |
| 0 3 6 | 2.8871 | 30.95 | 2 | 286.9 | 5.8 |
| 1 0 −6 | 2.8779 | 31.05 | 2 | 678.6 | 32.0 |
| −1 3 2 | 2.8658 | 31.18 | 2 | 277.2 | 5.3 |
| 0 1 −7 | 2.8547 | 31.31 | 2 | 474.5 | 15.4 |
| 1 0 6 | 2.8510 | 31.35 | 2 | 673.6 | 30.9 |
| −1 3 3 | 2.8101 | 31.82 | 2 | 560.0 | 20.7 |
| 0 1 8 | 2.8029 | 31.90 | 2 | 367.2 | 8.8 |
| 1 3 3 | 2.8026 | 31.91 | 2 | 600.5 | 23.6 |
| 0 2 −6 | 2.7706 | 32.28 | 2 | 359.2 | 8.2 |
| 1 3 −1 | 2.7608 | 32.40 | 2 | 255.0 | 4.1 |
| 0 4 2 | 2.7608 | 32.40 | 2 | 267.7 | 4.5 |
| 0 3 −4 | 2.7568 | 32.45 | 2 | 282.4 | 5.0 |
| 0 4 1 | 2.7518 | 32.51 | 2 | 518.0 | 16.9 |
| −1 3 4 | 2.7149 | 32.97 | 2 | 210.9 | 2.7 |
| 1 3 4 | 2.7044 | 33.10 | 2 | 206.0 | 2.6 |
| 0 4 0 | 2.7011 | 33.14 | 2 | 319.0 | 6.1 |
| 0 4 −1 | 2.6151 | 34.26 | 2 | 515.3 | 14.9 |
| 0 4 5 | 2.5519 | 35.14 | 2 | 225.6 | 2.7 |
| 0 1 −8 | 2.5349 | 35.38 | 2 | 307.4 | 4.9 |
| −1 2 7 | 2.5224 | 35.56 | 2 | 714.5 | 26.4 |
| 1 3 −3 | 2.5154 | 35.67 | 2 | 294.2 | 4.4 |
| 1 2 7 | 2.5037 | 35.84 | 2 | 708.6 | 25.5 |
| 1 −3 3 | 2.5026 | 35.85 | 2 | 286.4 | 4.2 |
| −1 3 6 | 2.4530 | 36.60 | 2 | 289.9 | 4.1 |
| 0 0 9 | 2.4384 | 36.83 | 2 | 268.9 | 3.5 |
| 1 1 −7 | 2.4367 | 36.86 | 2 | 294.0 | 4.1 |
| 1 −1 7 | 2.4165 | 37.18 | 2 | 268.4 | 3.4 |
| −1 1 8 | 2.4044 | 37.37 | 2 | 301.4 | 4.2 |
| 1 1 8 | 2.3846 | 37.69 | 2 | 291.4 | 3.9 |
| 1 2 −6 | 2.3830 | 37.72 | 2 | 320.9 | 4.7 |
| 1 3 −4 | 2.3722 | 37.90 | 2 | 267.4 | 3.2 |
| 1 4 2 | 2.3676 | 37.97 | 2 | 276.0 | 3.4 |
| 1 −2 6 | 2.3656 | 38.01 | 2 | 279.8 | 3.5 |
| 1 −3 4 | 2.3590 | 38.12 | 2 | 351.4 | 5.5 |
| 2 0 0 | 2.3031 | 39.08 | 2 | 397.9 | 6.7 |
| 0 4 7 | 2.2989 | 39.15 | 2 | 249.3 | 2.6 |
| 0 3 9 | 2.2504 | 40.03 | 2 | 302.7 | 3.6 |
| 0 4 −4 | 2.2438 | 40.16 | 2 | 292.5 | 3.4 |
| −1 4 5 | 2.2358 | 40.31 | 2 | 410.8 | 6.6 |
| 2 1 −1 | 2.2339 | 40.34 | 2 | 598.3 | 14.0 |
| −2 1 2 | 2.2291 | 40.43 | 2 | 321.1 | 4.0 |
| 1 4 5 | 2.2287 | 40.44 | 2 | 383.1 | 5.7 |
| 2 −1 1 | 2.2279 | 40.46 | 2 | 606.1 | 14.3 |
| 2 1 2 | 2.2225 | 40.56 | 2 | 325.6 | 4.1 |
| 2 0 −3 | 2.2029 | 40.93 | 2 | 546.4 | 11.3 |
| 0 5 3 | 2.2017 | 40.96 | 2 | 488.2 | 9.0 |
| 2 0 3 | 2.1908 | 41.17 | 2 | 547.5 | 11.2 |
| 0 5 4 | 2.1720 | 41.54 | 2 | 331.5 | 4.0 |
| 0 4 8 | 2.1653 | 41.68 | 2 | 374.1 | 5.1 |
| 1 0 −9 | 2.1637 | 41.71 | 2 | 335.1 | 4.1 |
| 1 0 9 | 2.1465 | 42.06 | 2 | 338.5 | 4.1 |
| −2 2 1 | 2.1260 | 42.49 | 2 | 347.8 | 4.2 |
| 2 2 1 | 2.1253 | 42.50 | 2 | 327.4 | 3.7 |
| 2 2 −2 | 2.0537 | 44.06 | 2 | 319.7 | 3.3 |
| −2 1 5 | 2.0481 | 44.18 | 2 | 539.5 | 9.3 |
| 2 −2 2 | 2.0444 | 44.27 | 2 | 299.7 | 2.9 |
| 2 1 5 | 2.0332 | 44.53 | 2 | 568.6 | 10.1 |
| −1 3 9 | 2.0281 | 44.64 | 2 | 381.4 | 4.5 |
| 1 3 9 | 2.0159 | 44.93 | 2 | 408.0 | 5.1 |
| −1 2 10 | 1.9926 | 45.48 | 2 | 342.8 | 3.5 |
| 1 2 10 | 1.9789 | 45.82 | 2 | 336.9 | 3.3 |
| −1 4 8 | 1.9642 | 46.18 | 2 | 311.8 | 2.8 |
| 1 3 −7 | 1.9552 | 46.41 | 2 | 358.0 | 3.7 |
| 1 4 8 | 1.9551 | 46.41 | 2 | 306.2 | 2.7 |
| 1 −3 7 | 1.9435 | 46.70 | 2 | 307.4 | 2.7 |
| 2 3 0 | 1.9420 | 46.74 | 2 | 396.9 | 4.4 |
| 2 −3 0 | 1.9386 | 46.83 | 2 | 382.2 | 4.1 |
| 1 4 −5 | 1.9236 | 47.21 | 2 | 440.2 | 5.3 |
| 1 −4 5 | 1.9146 | 47.45 | 2 | 446.6 | 5.4 |
| 1 1 −10 | 1.8930 | 48.02 | 2 | 336.5 | 3.0 |
| 1 −1 10 | 1.8797 | 48.39 | 2 | 357.1 | 3.3 |
| 1 5 −2 | 1.8681 | 48.70 | 2 | 318.9 | 2.6 |
| 1 −5 2 | 1.8631 | 48.84 | 2 | 345.6 | 3.0 |
| 1 5 −3 | 1.8090 | 50.41 | 2 | 553.9 | 7.3 |
| 0 6 5 | 1.8043 | 50.55 | 2 | 447.7 | 4.7 |
| 1 −5 3 | 1.8033 | 50.58 | 2 | 533.4 | 6.7 |
| 0 4 11 | 1.7949 | 50.83 | 2 | 374.3 | 3.3 |
| −2 1 8 | 1.7877 | 51.05 | 2 | 387.1 | 3.4 |
| 2 1 8 | 1.7714 | 51.55 | 2 | 423.8 | 4.0 |
| 2 4 4 | 1.7372 | 52.64 | 2 | 346.1 | 2.6 |
| 0 5 10 | 1.7323 | 52.81 | 2 | 510.3 | 5.6 |
| 0 3 −10 | 1.7204 | 53.20 | 2 | 474.0 | 4.7 |
| 0 2 13 | 1.7172 | 53.31 | 2 | 880.9 | 16.2 |
| −2 4 5 | 1.7130 | 53.45 | 2 | 406.0 | 3.4 |
| 1 6 2 | 1.7087 | 53.59 | 2 | 364.3 | 2.7 |
| 2 4 5 | 1.7066 | 53.66 | 2 | 397.6 | 3.2 |
| 1 0 −12 | 1.7054 | 53.70 | 2 | 366.6 | 2.8 |
| 1 0 12 | 1.6941 | 54.09 | 2 | 388.0 | 3.0 |
| −1 4 11 | 1.6766 | 54.70 | 2 | 444.4 | 3.9 |
| 1 4 11 | 1.6683 | 55.00 | 2 | 461.2 | 4.1 |
| 0 2 −12 | 1.6313 | 56.35 | 2 | 483.9 | 4.3 |
| 2 2 −8 | 1.6208 | 56.75 | 2 | 414.9 | 3.1 |
| 0 6 −4 | 1.6135 | 57.03 | 2 | 384.9 | 2.7 |
| 2 −2 8 | 1.6067 | 57.30 | 2 | 416.5 | 3.1 |
| −2 2 10 | 1.5982 | 57.63 | 2 | 458.9 | 3.7 |
| 0 7 4 | 1.5745 | 58.58 | 2 | 503.5 | 4.3 |
| 2 2 −9 | 1.5447 | 59.83 | 2 | 424.7 | 2.9 |
| −1 1 14 | 1.5157 | 61.09 | 2 | 440.2 | 3.0 |
| 1 1 14 | 1.5067 | 61.49 | 2 | 430.7 | 2.8 |
| 0 7 −2 | 1.4860 | 62.45 | 2 | 583.3 | 5.0 |
| −3 2 4 | 1.4499 | 64.18 | 2 | 500.2 | 3.4 |
| 3 2 4 | 1.4444 | 64.46 | 2 | 500.6 | 3.4 |
| 0 6 12 | 1.4436 | 64.50 | 2 | 552.9 | 4.2 |
| −2 3 12 | 1.4188 | 65.76 | 2 | 460.0 | 2.8 |
| 2 3 12 | 1.4072 | 66.38 | 2 | 466.0 | 2.8 |
| −3 3 6 | 1.3591 | 69.05 | 2 | 664.3 | 5.2 |
| 3 3 6 | 1.3523 | 69.45 | 2 | 590.1 | 4.1 |

### Limits

Texture, absorption, anomalous scattering and diffuse scattering are left out. The peaks' angles have no error bar, since PET-MAD's relaxed structure is too far from DFT's for their lines to be compared. For these phonons DFT's structure of S8 was relaxed afresh in PET-MAD, which changed it by 1.2% in volume and up to 0.31 Å in an atom's place. Only the thermal motion and expansion come from the result, which can differ from the search's structure too. No separate long-range electric term is added to the phonons, so the splitting of longitudinal from transverse optical modes is missing at Γ and rough near it. No neutron scattering length is tabulated for Po in pymatgen, so there is no neutron pattern.

## Local structure and the atoms' vibrations of polymorph S8

The potential here is PET-MAD (pet-mad-s v1.6.0), an open one that learned r²SCAN and covers these elements. It has no spin–orbit coupling, and no bar covers that. Po is given a mass of 208.98, and the heat and damage of radioactive decay are left out.

Total scattering and X-ray absorption fine structure see distances between atoms, blurred by vibration. Neighbours tend to move together, so the blur is less than their separate motions would give. For two atoms joined by the unit vector d, the mean square relative displacement is σ² = d·U₁·d + d·U₂·d − 2⟨(d·u₁)(d·u₂)⟩, where U is an atom's own mean square displacement and the last term is summed over all the phonons with their phases.

### Polymorph S8

The phonons are PET-MAD's, from a supercell of 480 atoms and a mesh of 14×6×4 wave vectors. Distances are those of its static structure, with no thermal expansion.

#### Near contacts

Each row is a set of contacts that symmetry makes equal, in the first shell of its two elements. Two elements are listed if their shortest distance is within 1.25 times the larger of their nearest-neighbour distances. A shell ends at the widest gap in their distances that begins within 1.35 times the shortest. σ² is in Å². The last column is the share of the two atoms' separate motion at 300 K that their moving together removes.

| Pair | Length (Å) | In the primitive cell | σ² at 20 K | σ² at 100 K | σ² at 200 K | σ² at 300 K | σ² at 450 K | σ² at 600 K | Correlation |
| --- | --- | --- | --- | --- | --- | --- | --- | --- | --- |
| Ge–O | 1.727 | 1 | 0.0017 | 0.0017 | 0.0018 | 0.0019 | 0.0021 | 0.0025 | 92% |
| Ge–O | 1.728 | 1 | 0.0017 | 0.0017 | 0.0018 | 0.0019 | 0.0022 | 0.0025 | 91% |
| Ge–O | 1.728 | 1 | 0.0017 | 0.0017 | 0.0018 | 0.0019 | 0.0022 | 0.0025 | 91% |
| Ge–O | 1.732 | 1 | 0.0017 | 0.0017 | 0.0018 | 0.0019 | 0.0022 | 0.0025 | 91% |
| Ge–O | 1.733 | 1 | 0.0017 | 0.0018 | 0.0018 | 0.0019 | 0.0022 | 0.0026 | 91% |
| Ge–O | 1.734 | 1 | 0.0018 | 0.0018 | 0.0018 | 0.0019 | 0.0022 | 0.0026 | 90% |
| Ge–O | 1.741 | 1 | 0.0017 | 0.0017 | 0.0018 | 0.0019 | 0.0022 | 0.0026 | 91% |
| Ge–O | 1.741 | 1 | 0.0017 | 0.0017 | 0.0018 | 0.0019 | 0.0022 | 0.0026 | 91% |
| Ge–O | 1.742 | 1 | 0.0017 | 0.0018 | 0.0018 | 0.0019 | 0.0022 | 0.0026 | 91% |
| Ge–O | 1.743 | 1 | 0.0017 | 0.0018 | 0.0018 | 0.0019 | 0.0022 | 0.0026 | 90% |
| Ge–O | 1.743 | 1 | 0.0017 | 0.0017 | 0.0018 | 0.0019 | 0.0022 | 0.0026 | 92% |
| Ge–O | 1.744 | 1 | 0.0017 | 0.0017 | 0.0018 | 0.0019 | 0.0022 | 0.0026 | 90% |
| Ge–O | 1.745 | 1 | 0.0017 | 0.0017 | 0.0018 | 0.0019 | 0.0022 | 0.0026 | 89% |
| Ge–O | 1.745 | 1 | 0.0018 | 0.0018 | 0.0018 | 0.0020 | 0.0023 | 0.0027 | 91% |
| Ge–O | 1.746 | 1 | 0.0017 | 0.0018 | 0.0018 | 0.0019 | 0.0022 | 0.0026 | 92% |
| Ge–O | 1.748 | 1 | 0.0017 | 0.0017 | 0.0018 | 0.0019 | 0.0022 | 0.0026 | 93% |
| Ge–O | 1.748 | 1 | 0.0017 | 0.0017 | 0.0018 | 0.0019 | 0.0022 | 0.0026 | 92% |
| Ge–O | 1.748 | 1 | 0.0017 | 0.0018 | 0.0018 | 0.0019 | 0.0022 | 0.0026 | 93% |
| Ge–O | 1.748 | 1 | 0.0017 | 0.0018 | 0.0018 | 0.0019 | 0.0023 | 0.0027 | 88% |
| Ge–O | 1.749 | 1 | 0.0018 | 0.0018 | 0.0018 | 0.0020 | 0.0023 | 0.0027 | 91% |
| Ge–O | 1.749 | 1 | 0.0017 | 0.0018 | 0.0018 | 0.0019 | 0.0023 | 0.0027 | 92% |
| Ge–O | 1.750 | 1 | 0.0018 | 0.0018 | 0.0018 | 0.0020 | 0.0023 | 0.0027 | 92% |
| Ge–O | 1.750 | 1 | 0.0018 | 0.0018 | 0.0018 | 0.0019 | 0.0022 | 0.0026 | 90% |
| Ge–O | 1.751 | 1 | 0.0018 | 0.0018 | 0.0018 | 0.0020 | 0.0023 | 0.0027 | 92% |
| Ge–O | 1.751 | 1 | 0.0018 | 0.0018 | 0.0018 | 0.0019 | 0.0023 | 0.0027 | 90% |
| Ge–O | 1.752 | 1 | 0.0017 | 0.0018 | 0.0018 | 0.0019 | 0.0023 | 0.0027 | 90% |
| Ge–O | 1.753 | 1 | 0.0018 | 0.0018 | 0.0018 | 0.0020 | 0.0023 | 0.0027 | 91% |
| Ge–O | 1.753 | 1 | 0.0018 | 0.0018 | 0.0018 | 0.0020 | 0.0023 | 0.0027 | 92% |
| Ge–O | 1.753 | 1 | 0.0018 | 0.0018 | 0.0018 | 0.0020 | 0.0023 | 0.0027 | 91% |
| Ge–O | 1.754 | 1 | 0.0018 | 0.0018 | 0.0018 | 0.0020 | 0.0023 | 0.0027 | 91% |
| Ge–O | 1.755 | 1 | 0.0018 | 0.0018 | 0.0018 | 0.0020 | 0.0023 | 0.0028 | 90% |
| Ge–O | 1.755 | 1 | 0.0018 | 0.0018 | 0.0018 | 0.0020 | 0.0023 | 0.0027 | 92% |
| Ge–O | 1.755 | 1 | 0.0018 | 0.0018 | 0.0018 | 0.0020 | 0.0023 | 0.0027 | 92% |
| Ge–O | 1.755 | 1 | 0.0018 | 0.0018 | 0.0018 | 0.0020 | 0.0023 | 0.0027 | 90% |
| Ge–O | 1.755 | 1 | 0.0018 | 0.0018 | 0.0019 | 0.0020 | 0.0023 | 0.0028 | 87% |
| Ge–O | 1.756 | 1 | 0.0018 | 0.0018 | 0.0018 | 0.0020 | 0.0023 | 0.0028 | 91% |
| Ge–O | 1.759 | 1 | 0.0018 | 0.0018 | 0.0019 | 0.0020 | 0.0023 | 0.0028 | 90% |
| Ge–O | 1.760 | 1 | 0.0018 | 0.0018 | 0.0019 | 0.0020 | 0.0024 | 0.0028 | 87% |
| Ge–O | 1.760 | 1 | 0.0018 | 0.0018 | 0.0018 | 0.0020 | 0.0023 | 0.0028 | 89% |
| Ge–O | 1.761 | 1 | 0.0018 | 0.0018 | 0.0018 | 0.0020 | 0.0023 | 0.0027 | 89% |
| Ge–O | 1.761 | 1 | 0.0018 | 0.0018 | 0.0018 | 0.0020 | 0.0023 | 0.0028 | 89% |
| Ge–O | 1.763 | 1 | 0.0018 | 0.0018 | 0.0019 | 0.0020 | 0.0024 | 0.0028 | 89% |
| Ge–O | 1.764 | 1 | 0.0018 | 0.0018 | 0.0019 | 0.0020 | 0.0024 | 0.0028 | 88% |
| Ge–O | 1.764 | 1 | 0.0018 | 0.0018 | 0.0019 | 0.0020 | 0.0024 | 0.0029 | 90% |
| Ge–O | 1.766 | 1 | 0.0018 | 0.0018 | 0.0019 | 0.0021 | 0.0024 | 0.0029 | 87% |
| Ge–O | 1.767 | 1 | 0.0018 | 0.0018 | 0.0019 | 0.0021 | 0.0024 | 0.0029 | 90% |
| Ge–O | 1.768 | 1 | 0.0018 | 0.0018 | 0.0019 | 0.0020 | 0.0024 | 0.0029 | 90% |
| Ge–O | 1.771 | 1 | 0.0018 | 0.0019 | 0.0019 | 0.0021 | 0.0025 | 0.0029 | 88% |
| Po–O | 2.041 | 1 | 0.0019 | 0.0020 | 0.0021 | 0.0024 | 0.0030 | 0.0037 | 90% |
| Po–O | 2.041 | 1 | 0.0019 | 0.0020 | 0.0021 | 0.0024 | 0.0030 | 0.0037 | 90% |
| Po–O | 2.057 | 1 | 0.0022 | 0.0023 | 0.0025 | 0.0029 | 0.0038 | 0.0047 | 86% |
| Po–O | 2.061 | 1 | 0.0020 | 0.0021 | 0.0023 | 0.0027 | 0.0035 | 0.0043 | 89% |
| Po–O | 2.062 | 1 | 0.0022 | 0.0023 | 0.0026 | 0.0030 | 0.0038 | 0.0048 | 86% |
| Po–O | 2.062 | 1 | 0.0022 | 0.0023 | 0.0026 | 0.0030 | 0.0038 | 0.0048 | 85% |
| Po–O | 2.065 | 1 | 0.0020 | 0.0021 | 0.0024 | 0.0028 | 0.0035 | 0.0044 | 89% |
| Po–O | 2.065 | 1 | 0.0022 | 0.0023 | 0.0026 | 0.0030 | 0.0039 | 0.0048 | 85% |
| Po–O | 2.069 | 1 | 0.0021 | 0.0021 | 0.0024 | 0.0028 | 0.0037 | 0.0046 | 88% |
| Po–O | 2.076 | 1 | 0.0021 | 0.0022 | 0.0025 | 0.0029 | 0.0037 | 0.0047 | 88% |
| Po–O | 2.079 | 1 | 0.0023 | 0.0024 | 0.0027 | 0.0032 | 0.0041 | 0.0052 | 85% |
| Po–O | 2.081 | 1 | 0.0023 | 0.0024 | 0.0027 | 0.0032 | 0.0042 | 0.0053 | 85% |
| Po–O | 2.154 | 1 | 0.0025 | 0.0027 | 0.0032 | 0.0038 | 0.0051 | 0.0065 | 81% |
| Po–O | 2.161 | 1 | 0.0025 | 0.0027 | 0.0032 | 0.0039 | 0.0052 | 0.0066 | 80% |
| Po–O | 2.185 | 1 | 0.0026 | 0.0028 | 0.0035 | 0.0045 | 0.0061 | 0.0078 | 76% |
| Po–O | 2.189 | 1 | 0.0027 | 0.0029 | 0.0034 | 0.0043 | 0.0057 | 0.0073 | 78% |
| Po–O | 2.195 | 1 | 0.0028 | 0.0030 | 0.0037 | 0.0047 | 0.0064 | 0.0082 | 78% |
| Po–O | 2.199 | 1 | 0.0027 | 0.0029 | 0.0035 | 0.0043 | 0.0058 | 0.0075 | 78% |
| Po–O | 2.207 | 1 | 0.0027 | 0.0030 | 0.0035 | 0.0044 | 0.0059 | 0.0076 | 78% |
| Po–O | 2.210 | 1 | 0.0028 | 0.0030 | 0.0036 | 0.0044 | 0.0060 | 0.0076 | 77% |
| Po–O | 2.213 | 1 | 0.0028 | 0.0032 | 0.0041 | 0.0053 | 0.0073 | 0.0094 | 74% |
| Po–O | 2.228 | 1 | 0.0029 | 0.0034 | 0.0045 | 0.0059 | 0.0082 | 0.0106 | 70% |
| Po–O | 2.266 | 1 | 0.0031 | 0.0036 | 0.0049 | 0.0065 | 0.0091 | 0.0118 | 68% |
| Po–O | 2.271 | 1 | 0.0032 | 0.0036 | 0.0047 | 0.0062 | 0.0086 | 0.0111 | 69% |

Where a shell is narrow, a measurement sees its thermal σ² and the static variance of its lengths added together. By kind, and split at any gap of over 0.2 Å, these are:

| Pair | Contacts in the primitive cell | Mean length (Å) | Static variance (Å²) | Thermal σ² at 20 K (Å²) | At 300 K | Range of lengths (Å) | Range of σ² at 300 K |
| --- | --- | --- | --- | --- | --- | --- | --- |
| Ge–O | 48 | 1.750 | 0.0001 | 0.0018 | 0.0020 | 1.727 to 1.771 | 0.0019 to 0.0021 |
| Po–O | 24 | 2.135 | 0.0058 | 0.0024 | 0.0039 | 2.041 to 2.271 | 0.0024 to 0.0065 |

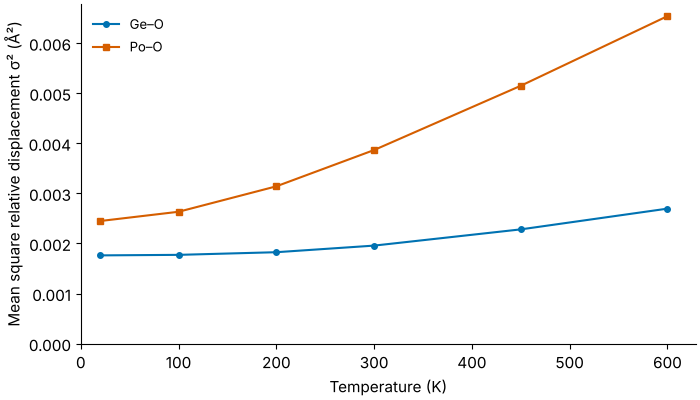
The mean σ² of each kind of near contact in S8. A stiff bond has a small value that rises slowly.

#### Pair distribution

Every pair within 13.5 Å adds a Gaussian of variance σ² at its distance. With ρᵢⱼ(r) the pairs of two elements per Å and per atom, each counted from both of its atoms, ρ the atoms per Å³ and w an element's weight, G(r) = Σ wᵢ·wⱼ·ρᵢⱼ(r)/(⟨w⟩²·r) − 4πr·ρ. Here ρ = 1/18.553. For X-rays w is taken as the atomic number. At 300 K, in 1/Å²:

| r (Å) | X-rays |
| --- | --- |
| 1.20 | −0.81 |
| 1.30 | −0.88 |
| 1.40 | −0.95 |
| 1.50 | −1.02 |
| 1.60 | −1.07 |
| 1.70 | 0.31 |
| 1.80 | 0.18 |
| 1.90 | −1.26 |
| 2.00 | −0.69 |
| 2.10 | −0.15 |
| 2.20 | −0.62 |
| 2.30 | −1.22 |
| 2.40 | −1.56 |
| 2.50 | −1.58 |
| 2.60 | −1.46 |
| 2.70 | −1.36 |
| 2.80 | −1.04 |
| 2.90 | 1.36 |
| 3.00 | 2.07 |
| 3.10 | −0.25 |
| 3.20 | −1.57 |
| 3.30 | −1.64 |
| 3.40 | −0.73 |
| 3.50 | 1.29 |
| 3.60 | 3.41 |
| 3.70 | 2.59 |
| 3.80 | 0.25 |
| 3.90 | −0.20 |
| 4.00 | −0.48 |
| 4.10 | −0.76 |
| 4.20 | −0.68 |
| 4.30 | 0.05 |
| 4.40 | 1.40 |
| 4.50 | 2.45 |
| 4.60 | 1.71 |
| 4.70 | 0.05 |
| 4.80 | −0.99 |
| 4.90 | −1.30 |
| 5.00 | −1.17 |
| 5.10 | −0.78 |
| 5.20 | −0.36 |
| 5.30 | −0.14 |
| 5.40 | −0.21 |
| 5.50 | −0.32 |
| 5.60 | −0.29 |
| 5.70 | −0.17 |
| 5.80 | 0.25 |
| 5.90 | 0.78 |
| 6.00 | 0.78 |
| 6.10 | 0.22 |
| 6.20 | −0.29 |
| 6.30 | −0.46 |
| 6.40 | −0.53 |
| 6.50 | −0.70 |
| 6.60 | −0.80 |
| 6.70 | −0.56 |
| 6.80 | 0.04 |
| 6.90 | 0.70 |
| 7.00 | 1.11 |
| 7.10 | 1.10 |
| 7.20 | 0.92 |
| 7.30 | 0.76 |
| 7.40 | 0.28 |
| 7.50 | −0.60 |
| 7.60 | −1.32 |
| 7.70 | −1.51 |
| 7.80 | −1.26 |
| 7.90 | −0.76 |
| 8.00 | −0.21 |

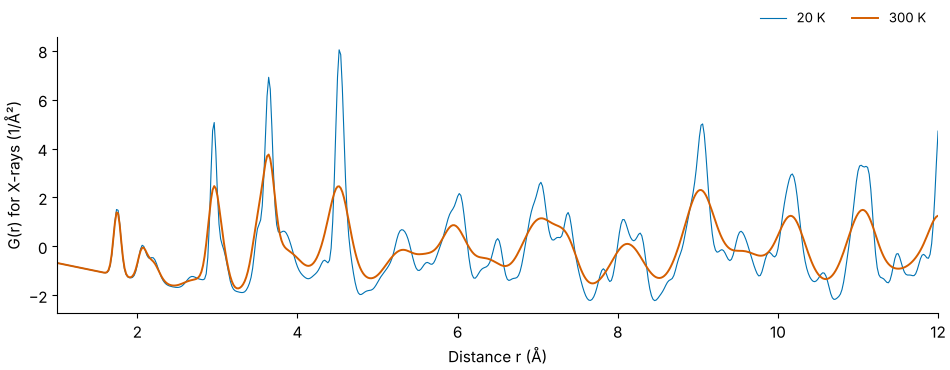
The reduced pair distribution function of S8 at 20 and 300 K, weighted for X-rays. The peaks' widths come from harmonic vibration alone, with no instrument's blur.

#### Kinetic energies and isotopes

An atom's kinetic energy K is half of its share of every mode's energy, and its mean force constant is its mass times its mean square angular frequency. K exceeds the classical 3kT/2 by an amount that, when hot, goes as the force constant over the mass, so among one element's sites the stiffest draws the heavy isotopes most. Modes too soft to count elsewhere are given their classical energy here. For a nominal isotope one unit heavier than the element's mean mass m, whether or not it has one, ln β = (K/kT − 3/2)/(m + 1), to first order in the mass. For the first site below at 300 K that is (52.669/25.852 − 1.5)/(16.00 + 1) = 31.61×10⁻³. Between two phases at equilibrium the difference of their 1000 ln β is the vibrational part of the fractionation, per thousand. In the heaviest elements the nucleus's size matters more.

| Element | Atoms | Nearest neighbour (Å) | K at 20 K (meV) | K at 300 K | K at 600 K | Force constant (N/m) | 1000 ln β at 300 K | At 600 K |
| --- | --- | --- | --- | --- | --- | --- | --- | --- |
| O | 1 | 1.733 | 36.950 | 52.669 | 85.279 | 204 | 31.61 | 8.79 |
| O | 1 | 1.745 | 44.715 | 58.434 | 88.786 | 301 | 44.73 | 12.78 |
| O | 1 | 1.728 | 37.939 | 53.506 | 85.792 | 219 | 33.51 | 9.37 |
| O | 1 | 1.749 | 38.862 | 54.150 | 86.153 | 228 | 34.98 | 9.78 |
| O | 1 | 1.744 | 44.326 | 58.206 | 88.656 | 298 | 44.21 | 12.63 |
| O | 1 | 1.751 | 45.959 | 58.827 | 88.956 | 305 | 45.62 | 12.97 |
| O | 1 | 1.750 | 45.839 | 58.772 | 88.925 | 304 | 45.50 | 12.93 |
| O | 1 | 1.763 | 45.728 | 58.521 | 88.711 | 297 | 44.93 | 12.69 |
| O | 1 | 1.745 | 39.375 | 54.401 | 86.295 | 232 | 35.55 | 9.94 |
| O | 1 | 1.760 | 46.002 | 58.900 | 88.967 | 305 | 45.79 | 12.98 |
| O | 1 | 2.079 | 35.029 | 50.314 | 83.712 | 160 | 26.25 | 7.00 |
| O | 1 | 2.057 | 34.902 | 50.201 | 83.646 | 158 | 25.99 | 6.93 |
| O | 1 | 1.727 | 37.480 | 53.211 | 85.624 | 214 | 32.84 | 9.18 |
| O | 1 | 1.741 | 44.818 | 58.546 | 88.864 | 303 | 44.98 | 12.87 |
| O | 1 | 1.728 | 37.315 | 53.040 | 85.514 | 211 | 32.45 | 9.05 |
| O | 1 | 1.753 | 39.736 | 54.756 | 86.517 | 238 | 36.36 | 10.20 |
| O | 1 | 1.741 | 44.803 | 58.551 | 88.868 | 304 | 44.99 | 12.87 |
| O | 1 | 1.748 | 46.246 | 59.095 | 89.130 | 310 | 46.23 | 13.17 |
| O | 1 | 1.746 | 45.873 | 58.773 | 88.909 | 303 | 45.50 | 12.92 |
| O | 1 | 1.760 | 46.079 | 58.890 | 88.952 | 304 | 45.77 | 12.97 |
| O | 1 | 1.743 | 39.738 | 54.699 | 86.485 | 237 | 36.23 | 10.16 |
| O | 1 | 1.761 | 45.944 | 58.781 | 88.883 | 302 | 45.52 | 12.89 |
| O | 1 | 2.062 | 34.975 | 50.256 | 83.680 | 159 | 26.12 | 6.97 |
| O | 1 | 2.062 | 34.638 | 50.051 | 83.564 | 156 | 25.65 | 6.84 |
| O | 1 | 1.732 | 38.864 | 53.763 | 85.880 | 220 | 34.10 | 9.47 |
| O | 1 | 1.751 | 45.196 | 58.220 | 88.528 | 292 | 44.24 | 12.48 |
| O | 1 | 1.734 | 37.916 | 53.033 | 85.446 | 208 | 32.44 | 8.98 |
| O | 1 | 1.742 | 39.641 | 54.659 | 86.461 | 237 | 36.14 | 10.13 |
| O | 1 | 1.750 | 45.659 | 58.528 | 88.712 | 297 | 44.94 | 12.69 |
| O | 1 | 1.748 | 45.957 | 58.831 | 88.945 | 304 | 45.63 | 12.96 |
| O | 1 | 1.743 | 46.136 | 59.068 | 89.128 | 310 | 46.17 | 13.17 |
| O | 1 | 1.748 | 45.915 | 59.002 | 89.045 | 307 | 46.02 | 13.07 |
| O | 1 | 1.755 | 39.910 | 54.823 | 86.553 | 239 | 36.51 | 10.24 |
| O | 1 | 1.755 | 45.769 | 58.767 | 88.889 | 303 | 45.49 | 12.89 |
| O | 1 | 2.081 | 34.998 | 50.294 | 83.698 | 160 | 26.20 | 6.99 |
| O | 1 | 2.065 | 35.153 | 50.371 | 83.746 | 161 | 26.38 | 7.04 |
| Ge | 1 | 1.745 | 27.381 | 47.741 | 82.466 | 586 | 4.71 | 1.29 |
| Ge | 1 | 1.728 | 27.163 | 47.541 | 82.351 | 573 | 4.60 | 1.26 |
| Ge | 1 | 1.749 | 27.364 | 47.752 | 82.472 | 587 | 4.71 | 1.29 |
| Ge | 1 | 1.733 | 27.071 | 47.487 | 82.323 | 569 | 4.58 | 1.25 |
| Ge | 1 | 1.741 | 27.385 | 47.771 | 82.487 | 589 | 4.72 | 1.30 |
| Ge | 1 | 1.728 | 27.163 | 47.560 | 82.366 | 574 | 4.61 | 1.26 |
| Ge | 1 | 1.744 | 27.278 | 47.724 | 82.460 | 586 | 4.70 | 1.29 |
| Ge | 1 | 1.727 | 27.180 | 47.569 | 82.370 | 575 | 4.62 | 1.26 |
| Ge | 1 | 1.743 | 27.267 | 47.731 | 82.465 | 587 | 4.70 | 1.29 |
| Ge | 1 | 1.734 | 27.045 | 47.551 | 82.365 | 575 | 4.61 | 1.26 |
| Ge | 1 | 1.741 | 27.297 | 47.772 | 82.489 | 590 | 4.73 | 1.30 |
| Ge | 1 | 1.732 | 26.993 | 47.570 | 82.376 | 576 | 4.62 | 1.27 |
| Po | 1 | 2.076 | 11.221 | 40.484 | 78.439 | 296 | not calculated | not calculated |
| Po | 1 | 2.069 | 11.333 | 40.497 | 78.446 | 299 | not calculated | not calculated |
| Po | 1 | 2.763 | 7.116 | 39.323 | 77.830 | 91 | not calculated | not calculated |
| Po | 1 | 2.958 | 6.391 | 39.231 | 77.784 | 76 | not calculated | not calculated |
| Po | 1 | 2.041 | 11.410 | 40.590 | 78.499 | 317 | not calculated | not calculated |
| Po | 1 | 2.061 | 11.311 | 40.519 | 78.459 | 303 | not calculated | not calculated |
| Po | 1 | 2.958 | 6.488 | 39.240 | 77.788 | 77 | not calculated | not calculated |
| Po | 1 | 2.956 | 6.481 | 39.245 | 77.791 | 78 | not calculated | not calculated |
| Po | 1 | 2.065 | 11.283 | 40.506 | 78.452 | 301 | not calculated | not calculated |
| Po | 1 | 2.041 | 11.443 | 40.618 | 78.514 | 322 | not calculated | not calculated |
| Po | 1 | 2.956 | 6.461 | 39.242 | 77.789 | 77 | not calculated | not calculated |
| Po | 1 | 2.711 | 7.179 | 39.325 | 77.831 | 91 | not calculated | not calculated |

### Limits

The motion is harmonic, so the peaks are symmetric. These values have no error bar of their own. For these phonons DFT's structure of S8 was relaxed afresh in PET-MAD, which changed it by 1.2% in volume and up to 0.31 Å in an atom's place. The phonons are those of the result, which can differ from the search's structure too. No separate long-range electric term is added to the phonons, so the splitting of longitudinal from transverse optical modes is missing at Γ and rough near it. No neutron scattering length is tabulated for Po in pymatgen, so no G(r) is given for neutrons.
